# Simulated properties of Sn2B2OF8, polymorph S5

The nominal charges in Sn2B2OF8 are Sn +2, B +3, O -2 and F -1. A structure search gave the polymorphs and their orderings their names. “The learned potential” is the interatomic potential of that search. Our DFT code, like VASP, is a plane-wave DFT code. These logs supplement a report on the compound, whose other calculations supply the inputs that aren't derived here.

S7, an ordered state of polymorph S5, as relaxed in r²SCAN+rVV10 with no U, in fractional coordinates:
P1; a 4.543, b 6.522, c 11.141, α 86.9, β 86.7, γ 85.0
Sn 0.962 0.786 0.382
Sn 0.525 0.669 0.124
Sn 0.392 0.285 0.885
Sn 0.014 0.174 0.626
B 0.476 0.357 0.366
B 0.764 0.219 0.176
B 0.969 0.860 0.865
B 0.258 0.722 0.676
O 0.582 0.375 0.241
O 0.076 0.878 0.742
F 0.424 0.789 0.298
F 0.951 0.703 0.197
F 0.173 0.443 0.374
F 0.593 0.080 0.125
F 0.970 0.108 0.250
F 0.630 0.472 0.441
F 0.483 0.155 0.411
F 0.916 0.326 0.081
F 0.946 0.293 0.801
F 0.456 0.201 0.699
F 0.671 0.942 0.876
F 0.083 0.584 0.624
F 0.459 0.607 0.750
F 0.130 0.976 0.941
F 0.986 0.657 0.913
F 0.410 0.827 0.581
Sn has 3 to 5 O/F at 2.14–2.54 Å (uncounted ones from 2.62); B has 4 O/F at 1.39–1.46 Å.
By those neighbours, the Sn polyhedra share corners and edges with one another and form isolated groups and chains; the B polyhedra share corners with one another and form isolated groups. All the bonds between cations and anions together form sheets.

A calculation below may use another cell or other axes, or relax the structure again.

## Charges and bonding of Sn2B2OF8 in polymorph S5

It is one ordered structure, in space group P1.

Bader's analysis divides space at the surfaces across which the electron density has no gradient, so that each nucleus has a basin. The basins were found in the density of all electrons, rebuilt from the projector-augmented waves, with the weights of Yu and Trinkle in critic2. The smooth valence density was then added up in them, since a grid can't resolve the cusps at the nuclei.

The cell has 26 atoms, and these vectors in Å, which fix the axes x, y and z and all fractional coordinates: a₁ = (4.5589, -0.0580, -0.0329); a₂ = (0.6654, 6.4913, -0.0380); a₃ = (0.7292, 0.5770, 11.0825). The density is that of r²SCAN+rVV10 in VASP at 600 eV, on a 5×4×2 mesh of k-points, and is tabulated on a grid of 72×96×160 points.

```
       N       E                     dE             d eps       ncg     rms          rms(c)
DAV:   1    -0.254257577797E+03   -0.25426E+03   -0.51054E+00  9224   0.263E+01    0.156E+00
DAV:   2    -0.254331187428E+03   -0.73610E-01   -0.93091E-01 10504   0.865E+00    0.116E+00
DAV:   3    -0.254339763952E+03   -0.85765E-02   -0.17381E-01 10456   0.378E+00    0.611E-01
DAV:   4    -0.254346363867E+03   -0.65999E-02   -0.19568E-02 10512   0.111E+00    0.409E-01
DAV:   5    -0.254347335427E+03   -0.97156E-03   -0.10006E-02 10384   0.953E-01    0.701E-02
DAV:   6    -0.254347402912E+03   -0.67485E-04   -0.14176E-03 10512   0.291E-01    0.381E-02
DAV:   7    -0.254347436460E+03   -0.33548E-04   -0.30723E-04  8544   0.189E-01    0.182E-02
DAV:   8    -0.254347434146E+03    0.23143E-05   -0.94206E-05  6344   0.853E-02    0.117E-02
DAV:   9    -0.254347421332E+03    0.12814E-04   -0.19729E-05  4616   0.847E-02    0.302E-03
DAV:  10    -0.254347419712E+03    0.16200E-05   -0.82548E-06  3824   0.522E-02
   1 F= -.25434742E+03 E0= -.25434742E+03  d E =-.147674E-16
```

This is critic2's table, with the atoms in order of atomic number. Volumes are in bohr³, each of 0.14818 Å³. The last column has the valence electrons in each basin, and the columns cp, ncp and mult, which label the sites, aren't used. Nor are Pop and Lap, the sums of the whole density and its Laplacian, which the cusps spoil.

```
* Integrated atomic properties
# Integrable properties 1 to 4
# Id   cp   ncp   Name  Z   mult     Volume            Pop             Lap          electrons
  1    1    1      B    5   --   7.18900722E+00  2.50890237E+00  1.06476122E-01  5.10112696E-01
  2    2    2      B    5   --   7.13439414E+00  2.49877421E+00  2.37308177E-02  5.14449936E-01
  3    3    3      B    5   --   7.18489079E+00  2.50118038E+00  1.15690923E-01  5.10609671E-01
  4    4    4      B    5   --   7.13912586E+00  2.50016177E+00  3.87435745E-02  5.14126139E-01
  5    5    5      O    8   --   8.65038509E+01  9.54372153E+00 -1.11347377E-01  7.57031386E+00
  6    6    6      O    8   --   8.61985414E+01  9.57593120E+00 -1.36322377E-01  7.56893705E+00
  7    7    7      F    9   --   9.51498560E+01  9.85701005E+00 -3.79568192E-01  7.86414830E+00
  8    8    8      F    9   --   8.93962584E+01  9.88199666E+00 -2.68303609E-03  7.85317270E+00
  9    9    9      F    9   --   8.42982511E+01  9.71239612E+00 -3.55793462E-02  7.77846304E+00
  10   10   10     F    9   --   8.94110096E+01  9.75680942E+00 -1.66704979E-01  7.78399150E+00
  11   11   11     F    9   --   9.63874223E+01  9.78967088E+00  1.83651703E-02  7.85898373E+00
  12   12   12     F    9   --   9.31192241E+01  9.78826627E+00 -8.52611986E-02  7.86077582E+00
  13   13   13     F    9   --   8.58164217E+01  9.78869885E+00  5.86688018E-02  7.85670190E+00
  14   14   14     F    9   --   9.47462445E+01  9.78319205E+00 -2.93987993E-01  7.85085591E+00
  15   15   15     F    9   --   9.52959700E+01  9.87541595E+00 -4.22637314E-01  7.86453355E+00
  16   16   16     F    9   --   9.23426712E+01  9.82022775E+00  4.13425835E-03  7.86112079E+00
  17   17   17     F    9   --   8.35800309E+01  9.79709360E+00 -1.63318171E-01  7.78015683E+00
  18   18   18     F    9   --   8.86756932E+01  9.81920298E+00  4.66797725E-01  7.78302735E+00
  19   19   19     F    9   --   9.50124947E+01  9.86298351E+00  4.16414134E-02  7.86052197E+00
  20   20   20     F    9   --   9.44725102E+01  9.93714309E+00  4.29394373E-02  7.86125011E+00
  21   21   21     F    9   --   8.36476679E+01  9.89026375E+00 -5.24929309E-02  7.84767606E+00
  22   22   22     F    9   --   9.35426788E+01  9.90251141E+00 -1.84116616E-01  7.85115226E+00
  23   23   23     Sn   50  --   1.45103036E+02  4.70637526E+01  6.11268994E-01  1.23770540E+01
  24   24   24     Sn   50  --   1.35075332E+02  4.70082303E+01 -4.92504029E-02  1.23186703E+01
  25   25   25     Sn   50  --   1.45014244E+02  4.73632553E+01  6.11578845E-01  1.23784963E+01
  26   26   26     Sn   50  --   1.36306587E+02  4.66903407E+01 -5.67661478E-02  1.23206990E+01
------------------------------------------------------------------------------------------------
  Sum                            2.21774341E+03  3.74517133E+02  3.36238676E-12  1.92000001E+02
```

critic2 took 3.3 s, reading the grids included, with 16 threads (Intel(R) Xeon(R) Processor).

The basins hold 192.000 of the cell's 192 valence electrons, and fill 328.64 of its 328.64 Å³. An atom's charge is the valence count that the calculation gives it, less the electrons N in its basin. Its radius is that of a sphere of the basin's volume.

| Site | Atoms | Fractional position | Valence | N | Charge (e) | Volume (Å³) | Radius (Å) |
| --- | --- | --- | --- | --- | --- | --- | --- |
| Sn1 | 1 | 0.324 0.156 0.108 | 14 | 12.377 | +1.623 | 21.50 | 1.73 |
| Sn2 | 1 | 0.690 0.268 0.368 | 14 | 12.319 | +1.681 | 20.02 | 1.68 |
| Sn3 | 1 | 0.834 0.652 0.607 | 14 | 12.379 | +1.621 | 21.49 | 1.72 |
| Sn4 | 1 | 0.276 0.769 0.865 | 14 | 12.321 | +1.679 | 20.20 | 1.69 |
| B1 | 1 | 0.275 0.842 0.349 | 3 | 0.510 | +2.490 | 1.07 | 0.63 |
| B2 | 1 | 0.565 0.703 0.159 | 3 | 0.514 | +2.486 | 1.06 | 0.63 |
| B3 | 1 | 0.783 0.340 0.849 | 3 | 0.511 | +2.489 | 1.06 | 0.63 |
| B4 | 1 | 0.072 0.202 0.659 | 3 | 0.514 | +2.486 | 1.06 | 0.63 |
| O1 | 1 | 0.382 0.860 0.224 | 6 | 7.570 | -1.570 | 12.82 | 1.45 |
| O2 | 1 | 0.889 0.359 0.724 | 6 | 7.569 | -1.569 | 12.77 | 1.45 |
| F1 | 1 | 0.392 0.566 0.106 | 7 | 7.864 | -0.864 | 14.10 | 1.50 |
| F2 | 1 | 0.435 0.960 0.424 | 7 | 7.853 | -0.853 | 13.25 | 1.47 |
| F3 | 1 | 0.253 0.276 0.283 | 7 | 7.779 | -0.779 | 12.49 | 1.44 |
| F4 | 1 | 0.760 0.183 0.182 | 7 | 7.784 | -0.784 | 13.25 | 1.47 |
| F5 | 1 | 0.719 0.809 0.065 | 7 | 7.859 | -0.859 | 14.28 | 1.51 |
| F6 | 1 | 0.294 0.640 0.397 | 7 | 7.861 | -0.861 | 13.80 | 1.49 |
| F7 | 1 | 0.978 0.924 0.360 | 7 | 7.857 | -0.857 | 12.72 | 1.45 |
| F8 | 1 | 0.763 0.588 0.234 | 7 | 7.851 | -0.851 | 14.04 | 1.50 |
| F9 | 1 | 0.902 0.062 0.609 | 7 | 7.864 | -0.864 | 14.12 | 1.50 |
| F10 | 1 | 0.938 0.454 0.925 | 7 | 7.861 | -0.861 | 13.68 | 1.48 |
| F11 | 1 | 0.728 0.773 0.781 | 7 | 7.780 | -0.780 | 12.39 | 1.44 |
| F12 | 1 | 0.256 0.686 0.681 | 7 | 7.783 | -0.783 | 13.14 | 1.46 |
| F13 | 1 | 0.221 0.308 0.564 | 7 | 7.861 | -0.861 | 14.08 | 1.50 |
| F14 | 1 | 0.788 0.138 0.894 | 7 | 7.861 | -0.861 | 14.00 | 1.50 |
| F15 | 1 | 0.482 0.427 0.857 | 7 | 7.848 | -0.848 | 12.40 | 1.44 |
| F16 | 1 | 0.278 0.092 0.733 | 7 | 7.851 | -0.851 | 13.86 | 1.49 |

For an error bar the charges were found again in r²SCAN with lighter settings: 500 eV, a 2×2×1 mesh, a grid of 54×80×144 points and no rVV10.

```
* Integrated atomic properties
# Integrable properties 1 to 4
# Id   cp   ncp   Name  Z   mult     Volume            Pop             Lap          electrons
  1    1    1      B    5   --   7.39382445E+00  2.51414517E+00  1.20899520E-01  5.21821382E-01
  2    2    2      B    5   --   7.26021607E+00  2.50921158E+00  3.43148910E-02  5.24445253E-01
  3    3    3      B    5   --   7.40686567E+00  2.51141079E+00  2.35010028E-01  5.23138009E-01
  4    4    4      B    5   --   7.25298384E+00  2.54963902E+00  3.15278603E-02  5.23605625E-01
  5    5    5      O    8   --   8.69244852E+01  9.50339559E+00 -3.94924176E-02  7.56654176E+00
  6    6    6      O    8   --   8.65927643E+01  9.58479100E+00  4.77980999E-03  7.56517874E+00
  7    7    7      F    9   --   9.53415374E+01  9.83218083E+00  1.42205257E-01  7.86121915E+00
  8    8    8      F    9   --   8.93474915E+01  9.79875315E+00 -1.37672612E-01  7.85115567E+00
  9    9    9      F    9   --   8.38791089E+01  9.80546004E+00 -9.35949662E-02  7.77632981E+00
  10   10   10     F    9   --   8.89386459E+01  9.81919913E+00 -3.83797660E-01  7.78165437E+00
  11   11   11     F    9   --   9.65111678E+01  9.79335697E+00  4.05136246E-02  7.85722559E+00
  12   12   12     F    9   --   9.33287888E+01  9.98223086E+00 -6.55798342E-02  7.85897177E+00
  13   13   13     F    9   --   8.50970521E+01  1.00099555E+01  9.41894200E-02  7.84840248E+00
  14   14   14     F    9   --   9.44985845E+01  9.95307433E+00 -2.63976860E-01  7.84777888E+00
  15   15   15     F    9   --   9.54567341E+01  9.82992348E+00  9.01767717E-01  7.86150238E+00
  16   16   16     F    9   --   9.22370313E+01  9.78963088E+00 -8.02402068E-02  7.85816961E+00
  17   17   17     F    9   --   8.31073488E+01  9.68554170E+00  3.54706796E-02  7.77745926E+00
  18   18   18     F    9   --   8.82414488E+01  1.00382005E+01  6.75155677E-02  7.78074439E+00
  19   19   19     F    9   --   9.51823610E+01  9.93690595E+00  1.51156217E-01  7.85932562E+00
  20   20   20     F    9   --   9.46301287E+01  9.81256561E+00 -1.57884022E-01  7.85897033E+00
  21   21   21     F    9   --   8.30111478E+01  9.85046203E+00 -8.82694445E-02  7.84054171E+00
  22   22   22     F    9   --   9.32762703E+01  9.79174029E+00 -1.07990058E-01  7.84811840E+00
  23   23   23     Sn   50  --   1.45458311E+02  4.47084575E+01 -8.69356787E-02  1.23805418E+01
  24   24   24     Sn   50  --   1.35415808E+02  4.63833118E+01  4.58219667E-01  1.23217430E+01
  25   25   25     Sn   50  --   1.45322649E+02  4.75322879E+01 -1.16849967E+00  1.23818753E+01
  26   26   26     Sn   50  --   1.36630658E+02  4.61008008E+01  3.56363175E-01  1.23235435E+01
------------------------------------------------------------------------------------------------
  Sum                            2.21774341E+03  3.71626632E+02 -7.23143767E-13  1.92000004E+02
```

critic2 took 3.8 s, reading the grids included, with 16 threads (AMD EPYC).

Then they were found with those settings in the hybrid HSE06.

```
       N       E                     dE             d eps       ncg     rms          rms(c)
DAV:   1    -0.182689699068E+03   -0.18269E+03   -0.47799E+00  1384   0.118E+01    0.101E+00
DAV:   2    -0.182766047674E+03   -0.76349E-01   -0.54318E-01  1684   0.594E+00    0.915E-01
DAV:   3    -0.182770199918E+03   -0.41522E-02   -0.25537E-02  1420   0.122E+00    0.712E-01
DAV:   4    -0.182772035949E+03   -0.18360E-02   -0.58225E-03  1088   0.634E-01    0.523E-01
DAV:   5    -0.182773499379E+03   -0.14634E-02   -0.18134E-03   700   0.549E-01    0.387E-01
DAV:   6    -0.182774424851E+03   -0.92547E-03   -0.11802E-03   552   0.585E-01    0.289E-01
DAV:   7    -0.182775123758E+03   -0.69891E-03   -0.24553E-03   592   0.573E-01    0.214E-01
DAV:   8    -0.182775577381E+03   -0.45362E-03   -0.91888E-04   476   0.527E-01    0.161E-01
DAV:   9    -0.182775871304E+03   -0.29392E-03   -0.75877E-04   448   0.512E-01    0.120E-01
DAV:  10    -0.182776062616E+03   -0.19131E-03   -0.57344E-04   444   0.509E-01    0.894E-02
DAV:  11    -0.182776211038E+03   -0.14842E-03   -0.65426E-04   472   0.467E-01    0.682E-02
DAV:  12    -0.182776316216E+03   -0.10518E-03   -0.46243E-04   432   0.457E-01    0.515E-02
DAV:  13    -0.182776394560E+03   -0.78344E-04   -0.40333E-04   432   0.420E-01    0.387E-02
DAV:  14    -0.182776455915E+03   -0.61355E-04   -0.36020E-04   432   0.391E-01
   1 F= -.18277646E+03 E0= -.18277646E+03  d E =-.820167E-11
```

```
* Integrated atomic properties
# Integrable properties 1 to 4
# Id   cp   ncp   Name  Z   mult     Volume            Pop             Lap          electrons
  1    1    1      B    5   --   7.60133818E+00  2.53265867E+00  1.14718956E-01  5.40234212E-01
  2    2    2      B    5   --   7.47344792E+00  2.52812087E+00  3.27818125E-02  5.43265507E-01
  3    3    3      B    5   --   7.61369366E+00  2.52986507E+00  2.29049226E-01  5.41497313E-01
  4    4    4      B    5   --   7.46647128E+00  2.56861533E+00  3.15569072E-02  5.42482557E-01
  5    5    5      O    8   --   8.67833938E+01  9.49525731E+00 -3.13936506E-02  7.55822208E+00
  6    6    6      O    8   --   8.64539272E+01  9.57665306E+00  1.11471245E-02  7.55694424E+00
  7    7    7      F    9   --   9.54751258E+01  9.83283910E+00  1.35334957E-01  7.86175089E+00
  8    8    8      F    9   --   8.94694958E+01  9.79969647E+00 -1.35836486E-01  7.85201800E+00
  9    9    9      F    9   --   8.41348556E+01  9.81660285E+00 -8.24383653E-02  7.78728891E+00
  10   10   10     F    9   --   8.92544353E+01  9.83080133E+00 -3.76738801E-01  7.79311648E+00
  11   11   11     F    9   --   9.66565964E+01  9.79439577E+00  4.22518366E-02  7.85813817E+00
  12   12   12     F    9   --   9.34140972E+01  9.98294823E+00 -5.80377522E-02  7.85966841E+00
  13   13   13     F    9   --   8.51509509E+01  1.00098913E+01  9.93455675E-02  7.84827251E+00
  14   14   14     F    9   --   9.46033100E+01  9.95277031E+00 -2.62341118E-01  7.84735582E+00
  15   15   15     F    9   --   9.55850580E+01  9.83004997E+00  8.49217233E-01  7.86156542E+00
  16   16   16     F    9   --   9.23709648E+01  9.79017023E+00 -8.14640597E-02  7.85858341E+00
  17   17   17     F    9   --   8.33439312E+01  9.69650317E+00  5.74273333E-02  7.78821029E+00
  18   18   18     F    9   --   8.85453702E+01  1.00489541E+01  3.87779783E-02  7.79150313E+00
  19   19   19     F    9   --   9.53139402E+01  9.93787781E+00  1.56004426E-01  7.86029236E+00
  20   20   20     F    9   --   9.47227727E+01  9.81299246E+00 -1.67140198E-01  7.85930207E+00
  21   21   21     F    9   --   8.30663022E+01  9.85080948E+00 -8.30669450E-02  7.84077960E+00
  22   22   22     F    9   --   9.33675382E+01  9.79146404E+00 -1.16265129E-01  7.84771750E+00
  23   23   23     Sn   50  --   1.44744395E+02  4.46821138E+01 -7.84913051E-02  1.23545395E+01
  24   24   24     Sn   50  --   1.34639286E+02  4.63553793E+01  4.45429356E-01  1.22943804E+01
  25   25   25     Sn   50  --   1.44635590E+02  4.75060055E+01 -1.10021684E+00  1.23564216E+01
  26   26   26     Sn   50  --   1.35857126E+02  4.60730987E+01  3.30387939E-01  1.22964534E+01
------------------------------------------------------------------------------------------------
  Sum                            2.21774341E+03  3.71626534E+02 -8.38068503E-12  1.92000004E+02
```

The error bar is the root of the sum of the squares of the two changes in each element's mean. It covers the settings and the choice between these two functionals, and not the choice of how to divide space.

| Element | First run (e) | Lighter settings (e) | HSE06 (e) | ± |
| --- | --- | --- | --- | --- |
| Sn | +1.651 | +1.648 | +1.675 | 0.027 |
| B | +2.488 | +2.477 | +2.458 | 0.022 |
| O | -1.570 | -1.566 | -1.558 | 0.009 |
| F | -0.839 | -0.835 | -0.838 | 0.004 |

Hirshfeld's rule divides space otherwise. It shares the density at each point among the atoms in proportion to their free, neutral densities, and usually gives smaller charges. Here it was applied to the smooth valence density of the first run.

```
* Integrated atomic properties
# Integrable properties 1 to 4
# Id   cp   ncp   Name  Z   mult     Volume            Pop             Lap          electrons
  1    1    1      B    5   --   7.04076165E+01  4.74649161E+00  6.42992711E+00  2.76868273E+00
  2    2    2      B    5   --   7.36647616E+01  4.73388276E+00  6.41446951E+00  2.77029570E+00
  3    3    3      B    5   --   7.01598946E+01  4.74137925E+00  6.45024255E+00  2.77184789E+00
  4    4    4      B    5   --   7.35649892E+01  4.73418381E+00  6.43719251E+00  2.76890804E+00
  5    5    5      O    8   --   5.24371931E+01  8.22084853E+00 -2.88093594E+00  6.23633480E+00
  6    6    6      O    8   --   5.23752101E+01  8.25517462E+00 -2.88170899E+00  6.23706447E+00
  7    7    7      F    9   --   6.49927314E+01  9.15837571E+00 -2.43720272E+00  7.16010670E+00
  8    8    8      F    9   --   6.18106210E+01  9.18203757E+00 -2.48179968E+00  7.14795705E+00
  9    9    9      F    9   --   5.86183283E+01  9.15284471E+00 -2.28335863E+00  7.21597441E+00
  10   10   10     F    9   --   6.02986863E+01  9.19195980E+00 -2.29738117E+00  7.21624362E+00
  11   11   11     F    9   --   6.66594444E+01  9.09754467E+00 -2.38265515E+00  7.16134037E+00
  12   12   12     F    9   --   6.43645220E+01  9.08943377E+00 -2.40661803E+00  7.15604708E+00
  13   13   13     F    9   --   5.99833857E+01  9.08341216E+00 -2.48523482E+00  7.14561472E+00
  14   14   14     F    9   --   6.54833997E+01  9.08123662E+00 -2.43468095E+00  7.14299613E+00
  15   15   15     F    9   --   6.51910608E+01  9.17723028E+00 -2.42348979E+00  7.16076267E+00
  16   16   16     F    9   --   6.40625367E+01  9.12654221E+00 -2.38743627E+00  7.16183484E+00
  17   17   17     F    9   --   5.80322061E+01  9.23578344E+00 -2.29879453E+00  7.21582159E+00
  18   18   18     F    9   --   5.97084374E+01  9.24870173E+00 -2.32500207E+00  7.20930966E+00
  19   19   19     F    9   --   6.50039957E+01  9.16732958E+00 -2.43555957E+00  7.15948570E+00
  20   20   20     F    9   --   6.55925301E+01  9.24329583E+00 -2.36682344E+00  7.16140843E+00
  21   21   21     F    9   --   5.85750485E+01  9.18458010E+00 -2.54336224E+00  7.13651409E+00
  22   22   22     F    9   --   6.43831444E+01  9.19817068E+00 -2.46602009E+00  7.14094223E+00
  23   23   23     Sn   50  --   2.09735959E+02  4.81304133E+01  4.37748539E+00  1.34485032E+01
  24   24   24     Sn   50  --   2.01164723E+02  4.81112651E+01  4.86220803E+00  1.34259061E+01
  25   25   25     Sn   50  --   2.09087117E+02  4.84375632E+01  4.42046435E+00  1.34578549E+01
  26   26   26     Sn   50  --   2.02385870E+02  4.77874517E+01  4.82607461E+00  1.34222437E+01
------------------------------------------------------------------------------------------------
  Sum                            2.21774341E+03  3.74517133E+02 -6.43218812E-12  1.92000001E+02
```

critic2 took 7.8 s, reading the grids included, with 16 threads (Intel(R) Xeon(R) Processor).

| Element | Valence | Mean N | Hirshfeld charge (e) | Bader charge (e) |
| --- | --- | --- | --- | --- |
| Sn | 14 | 13.439 | +0.561 | +1.651 |
| B | 3 | 2.770 | +0.230 | +2.488 |
| O | 6 | 6.237 | -0.237 | -1.570 |
| F | 7 | 7.168 | -0.168 | -0.839 |

The nominal charges are oxidation states that were assumed with the composition, and not calculated, so they need not be this structure's. Against them the mean Bader charges are Sn +1.65 for +2 (83%), B +2.49 for +3 (83%), O -1.57 for -2 (78%) and F -0.84 for -1 (84%).

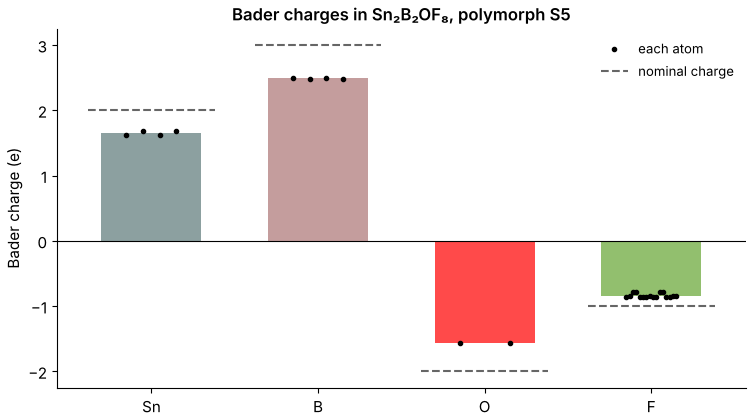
The Bader charge of each atom (dots) and each element's mean (bars), with the assumed nominal charges (dashed).

Neighbours are pairs with no third atom in the sphere that they span, and within 1.2 times either atom's nearest distance, with each distance scaled by the two covalent radii. A contact with under a fifth of the density of the densest one between the same elements is left out, as is one whose line dips twice. Along each pair's straight line the density of all electrons was interpolated, and its least value found. That lies close to the bond critical point of an unbent bond. It is low where closed shells touch, and higher where electrons are shared. Its place divides the distance into two radii.

| Pair | Distance (Å) | In the cell | Least density (e/Å³) | First radius (Å) | Second radius (Å) |
| --- | --- | --- | --- | --- | --- |
| B1–O1 | 1.439 | 1 | 1.193 | 0.46 | 0.98 |
| B3–O2 | 1.444 | 1 | 1.176 | 0.46 | 0.98 |
| B4–O2 | 1.452 | 1 | 1.153 | 0.46 | 0.99 |
| B2–O1 | 1.456 | 1 | 1.139 | 0.47 | 0.99 |
| B3–F14 | 1.389 | 1 | 1.188 | 0.46 | 0.93 |
| B1–F6 | 1.394 | 1 | 1.167 | 0.46 | 0.93 |
| B2–F8 | 1.403 | 1 | 1.131 | 0.46 | 0.94 |
| B3–F10 | 1.407 | 1 | 1.128 | 0.46 | 0.94 |
| B4–F16 | 1.407 | 1 | 1.117 | 0.46 | 0.94 |
| B2–F5 | 1.409 | 1 | 1.125 | 0.46 | 0.94 |
| B4–F9 | 1.410 | 1 | 1.117 | 0.47 | 0.94 |
| B1–F7 | 1.412 | 1 | 1.100 | 0.47 | 0.95 |
| B4–F13 | 1.416 | 1 | 1.098 | 0.47 | 0.95 |
| B2–F1 | 1.417 | 1 | 1.092 | 0.47 | 0.95 |
| B1–F2 | 1.436 | 1 | 1.030 | 0.47 | 0.96 |
| B3–F15 | 1.441 | 1 | 1.006 | 0.48 | 0.97 |
| Sn3–O2 | 2.265 | 1 | 0.427 | 1.16 | 1.11 |
| Sn1–O1 | 2.273 | 1 | 0.420 | 1.16 | 1.11 |
| Sn1–F3 | 2.137 | 1 | 0.498 | 1.09 | 1.05 |
| Sn3–F11 | 2.146 | 1 | 0.486 | 1.12 | 1.03 |
| Sn4–F12 | 2.159 | 1 | 0.471 | 1.12 | 1.04 |
| Sn3–F12 | 2.167 | 1 | 0.457 | 1.13 | 1.04 |
| Sn2–F4 | 2.171 | 1 | 0.462 | 1.11 | 1.06 |
| Sn4–F11 | 2.217 | 1 | 0.410 | 1.13 | 1.09 |
| Sn1–F4 | 2.221 | 1 | 0.405 | 1.13 | 1.09 |
| Sn2–F3 | 2.248 | 1 | 0.386 | 1.15 | 1.10 |
| Sn4–F15 | 2.346 | 1 | 0.295 | 1.22 | 1.13 |
| Sn2–F2 | 2.444 | 1 | 0.241 | 1.27 | 1.17 |
| Sn2–F7 | 2.497 | 1 | 0.209 | 1.30 | 1.20 |
| Sn4–F16 | 2.505 | 1 | 0.209 | 1.30 | 1.20 |
| Sn2–F8 | 2.540 | 1 | 0.197 | 1.32 | 1.22 |

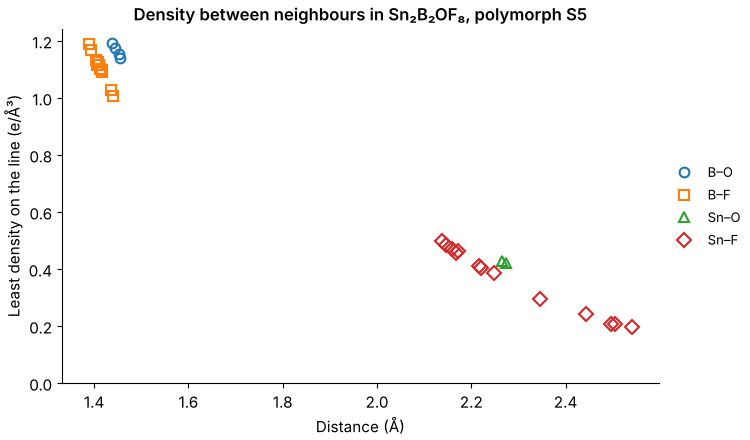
The least electron density on the straight line between each pair of neighbours, against their distance.

This is the density in e/Å³ along the densest contact of each pair of elements, against the share of the way from the first atom to the second.

| Share | B–O, 1.44 Å | B–F, 1.39 Å | Sn–O, 2.26 Å | Sn–F, 2.14 Å |
| --- | --- | --- | --- | --- |
| 0.15 | 9.98 | 11.3 | 28 | 30.1 |
| 0.20 | 3.39 | 3.85 | 16.9 | 19.4 |
| 0.25 | 1.63 | 1.76 | 7.85 | 9.9 |
| 0.30 | 1.22 | 1.24 | 3.38 | 4.5 |
| 0.35 | 1.21 | 1.21 | 1.52 | 2.06 |
| 0.40 | 1.34 | 1.34 | 0.787 | 1.04 |
| 0.45 | 1.54 | 1.59 | 0.506 | 0.633 |
| 0.50 | 1.82 | 1.94 | 0.427 | 0.504 |
| 0.55 | 2.2 | 2.44 | 0.465 | 0.53 |
| 0.60 | 2.71 | 3.15 | 0.607 | 0.692 |
| 0.65 | 3.41 | 4.17 | 0.898 | 1.05 |
| 0.70 | 4.31 | 5.6 | 1.43 | 1.74 |
| 0.75 | 5.4 | 7.48 | 2.34 | 2.99 |
| 0.80 | 6.71 | 9.77 | 3.81 | 5.17 |
| 0.85 | 10.2 | 13.7 | 5.86 | 8.56 |

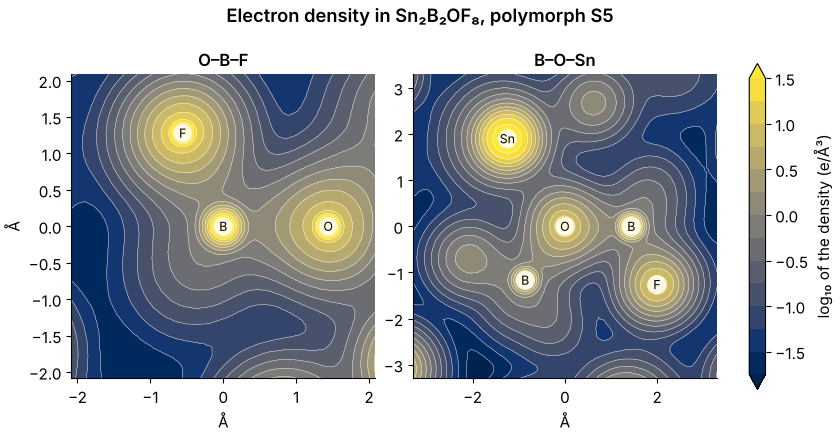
The density of all electrons in planes through O–B–F and B–O–Sn, with contours a quarter of a decade apart. Atoms within 0.35 Å of a plane are labelled.

The electron localisation function, ELF, is near 1 where electrons pair, 0.5 in a uniform gas, and near 0 between closed shells. It was found from the smooth valence orbitals on a grid of 28×40×70 points, so it is only qualitative near a nucleus, and means nothing inside the cores. These are its values along the same lines.

| Share | B–O | B–F | Sn–O | Sn–F |
| --- | --- | --- | --- | --- |
| 0.25 | 0.45 | 0.34 | 0.07 | 0.04 |
| 0.30 | 0.67 | 0.56 | 0.15 | 0.11 |
| 0.35 | 0.80 | 0.72 | 0.23 | 0.19 |
| 0.40 | 0.86 | 0.80 | 0.24 | 0.22 |
| 0.45 | 0.89 | 0.84 | 0.19 | 0.19 |
| 0.50 | 0.90 | 0.85 | 0.19 | 0.17 |
| 0.55 | 0.89 | 0.85 | 0.34 | 0.26 |
| 0.60 | 0.88 | 0.84 | 0.59 | 0.47 |
| 0.65 | 0.85 | 0.81 | 0.78 | 0.69 |
| 0.70 | 0.79 | 0.76 | 0.85 | 0.80 |
| 0.75 | 0.70 | 0.68 | 0.86 | 0.82 |

| Pair | Mean ELF where the density is least |
| --- | --- |
| B–O | 0.72 |
| B–F | 0.64 |
| Sn–O | 0.21 |
| Sn–F | 0.14 |

Only the outer shell of B counts in this ELF, which raises it beside that element even where a bond is ionic. A high value there doesn't show covalent bonding.

Its maxima above 0.6 that lie over 0.45 Å from every nucleus mark bonding pairs, lone pairs, or the closed outer shell of an anion or a cation. One this close to a heavy atom can lie inside its core. In a void with almost no density the function is unreliable. Those over 0.5 Å beyond the nearest atom's covalent radius aren't listed. This is the highest beside each site.

| Nearest site | ELF | Fractional position | Distance (Å) | Next nearest | Its distance (Å) |
| --- | --- | --- | --- | --- | --- |
| B1 | 0.90 | 0.321 0.850 0.286 | 0.72 | O1 | 0.72 |
| O1 | 0.89 | 0.464 0.775 0.200 | 0.70 | B2 | 0.77 |
| O2 | 0.89 | 0.857 0.350 0.786 | 0.69 | B3 | 0.76 |
| F15 | 0.86 | 0.393 0.375 0.857 | 0.55 | B3 | 1.77 |
| F7 | 0.86 | 0.893 0.875 0.343 | 0.57 | B1 | 1.74 |
| F16 | 0.86 | 0.357 0.150 0.743 | 0.56 | B4 | 1.64 |
| F8 | 0.86 | 0.857 0.625 0.243 | 0.53 | B2 | 1.69 |
| F2 | 0.86 | 0.357 0.000 0.457 | 0.56 | B1 | 1.70 |
| F10 | 0.86 | 0.893 0.450 0.971 | 0.55 | B3 | 1.69 |
| F1 | 0.86 | 0.286 0.550 0.129 | 0.55 | B2 | 1.75 |
| F9 | 0.86 | 0.786 0.075 0.629 | 0.56 | B4 | 1.67 |
| F6 | 0.86 | 0.214 0.600 0.371 | 0.57 | B1 | 1.63 |
| F5 | 0.86 | 0.750 0.750 0.029 | 0.58 | B2 | 1.67 |
| F14 | 0.86 | 0.714 0.100 0.871 | 0.52 | B3 | 1.63 |
| F13 | 0.86 | 0.250 0.250 0.529 | 0.56 | B4 | 1.65 |
| F11 | 0.85 | 0.750 0.850 0.771 | 0.53 | Sn3 | 2.29 |
| F3 | 0.85 | 0.214 0.350 0.271 | 0.51 | Sn1 | 2.28 |
| F4 | 0.85 | 0.786 0.100 0.186 | 0.54 | Sn1 | 2.31 |
| F12 | 0.85 | 0.286 0.600 0.686 | 0.57 | Sn3 | 2.27 |
| B3 | 0.85 | 0.857 0.400 0.886 | 0.70 | F10 | 0.71 |
| B2 | 0.84 | 0.643 0.750 0.114 | 0.67 | F5 | 0.74 |
| Sn3 | 0.77 | 0.750 0.650 0.486 | 1.42 | F6 | 2.36 |
| Sn1 | 0.77 | 0.250 0.150 0.986 | 1.42 | F14 | 2.40 |
| Sn4 | 0.73 | 0.179 0.825 0.986 | 1.44 | F5 | 2.24 |
| Sn2 | 0.72 | 0.714 0.350 0.486 | 1.45 | F9 | 2.39 |

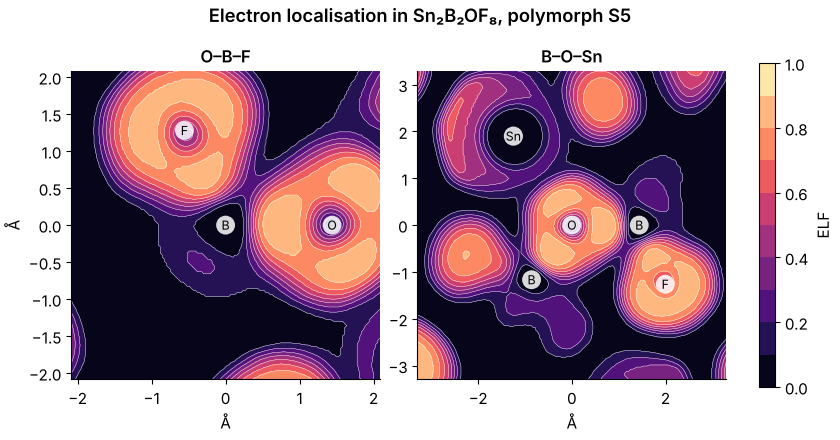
The electron localisation function of the valence electrons in planes through O–B–F and B–O–Sn. Atoms within 0.35 Å of a plane are labelled, and values inside their cores mean nothing. Any specks or ragged edges where the density is low are numerical noise.

VASP averages an electron's electrostatic energy in the smooth density over a small sphere round each nucleus. Between atoms of one element, a lower energy tends to bind the core electrons more tightly. It isn't a core level, which also feels exchange and correlation, and the true shape of the atom's own shells inside its sphere. So calculated core levels can split by more or less. These are VASP's values in eV, with the atoms in order of atomic number.

```
 average (electrostatic) potential at core
       1 -32.3402       2 -32.2405       3 -32.2514       4 -32.2758       5-122.0465
       6-122.0218       7-120.2188       8-120.4744       9-120.1685      10-120.2110
      11-120.2269      12-120.3429      13-120.4583      14-120.3964      15-120.2134
      16-120.1545      17-120.1670      18-120.3665      19-120.3273      20-120.1934
      21-120.6294      22-120.4573      23 -83.4852      24 -83.6825      25 -83.4517
      26 -83.6775
```

| Site | Energy at the core (eV) | Below the element's mean (eV) | Madelung potential of the Bader charges (V) | Of the nominal charges (V) |
| --- | --- | --- | --- | --- |
| Sn1 | -83.485 | -0.09 | -14.89 | -18.48 |
| Sn2 | -83.683 | +0.11 | -15.58 | -18.72 |
| Sn3 | -83.452 | -0.12 | -15.05 | -18.70 |
| Sn4 | -83.677 | +0.10 | -15.55 | -18.69 |
| B1 | -32.340 | +0.06 | -32.45 | -39.12 |
| B2 | -32.240 | -0.04 | -32.22 | -38.82 |
| B3 | -32.251 | -0.03 | -32.46 | -39.13 |
| B4 | -32.276 | 0.00 | -32.34 | -38.96 |
| O1 | -122.046 | +0.01 | +26.10 | +32.33 |
| O2 | -122.022 | -0.01 | +25.97 | +32.18 |
| F1 | -120.219 | -0.09 | +12.96 | +15.40 |
| F2 | -120.474 | +0.16 | +12.65 | +15.06 |
| F3 | -120.168 | -0.14 | +7.43 | +9.27 |
| F4 | -120.211 | -0.10 | +7.57 | +9.40 |
| F5 | -120.227 | -0.09 | +13.09 | +15.57 |
| F6 | -120.343 | +0.03 | +13.76 | +16.35 |
| F7 | -120.458 | +0.15 | +12.86 | +15.20 |
| F8 | -120.396 | +0.08 | +13.01 | +15.47 |
| F9 | -120.213 | -0.10 | +12.88 | +15.29 |
| F10 | -120.154 | -0.16 | +12.79 | +15.18 |
| F11 | -120.167 | -0.15 | +7.36 | +9.18 |
| F12 | -120.367 | +0.05 | +7.57 | +9.41 |
| F13 | -120.327 | +0.01 | +13.08 | +15.52 |
| F14 | -120.193 | -0.12 | +13.71 | +16.29 |
| F15 | -120.629 | +0.32 | +12.62 | +15.00 |
| F16 | -120.457 | +0.14 | +12.97 | +15.43 |

The Madelung potentials are Ewald sums over point charges at the other nuclei. A higher one binds electrons more tightly, but it leaves out the atom's own charge and the shapes of its neighbours, so it need not follow small shifts. Their energy, E = ½ Σ qV, is -12.73 eV per atom with the Bader charges and -18.64 with the nominal ones.

## Thermal expansion and heat capacity of polymorph S5

The phonons here are calculated in the learned interatomic potential that was used for the structure search.

A harmonic crystal doesn't expand. A real one does because its frequencies change with strain, so that straining it can lower the phonons' free energy at the cost of some elastic energy. Two routes are taken. The first expands to first order about the static structure, which gives every direction. The second finds the least of the free energy over several volumes, which also gives the bulk modulus against temperature, but it keeps the static shape of the cell at each volume. Neither includes the change of frequency that the phonons' own amplitudes bring.

### Polymorph S5

The structure (P1, 26 atoms) was taken from DFT and relaxed again in the learned potential, since phonons need a structure at rest in the forces that are used. Its volume went from 12.613 to 13.133 Å³ per atom, a change of 4.1%, and the furthest that an atom moved within the cell was 0.145 Å. The conventional cell is then a = 4.669, b = 6.574 and c = 11.252 Å, with α = 86.2°, β = 85.7° and γ = 83.3°.

The force constants come from moving each of the 26 atoms of the primitive cell by ±0.02 Å along three axes, in a supercell of 2496 atoms. On a mesh of 12×10×6 wave vectors, which avoids Γ, the frequencies reach 37.15 THz and average 12.18 THz. As interpolated, the lowest is imaginary, at 0.13i THz, and the 0.01% of the modes that are imaginary or under 0.1 THz are left out of every sum.

The softest interpolated modes were calculated again in supercells that hold their wave vectors, which are given in the conventional cell's reciprocal axes.

| q | Atoms in the supercell | Lowest mode as interpolated (THz) | Calculated directly (THz) |
| --- | --- | --- | --- |
| (−1/16, −1/16, −1/16) | 416 | 0.18i | 0.27 |
| (1/8, 0, 0) | 208 | 0.07i | 0.36 |

The mesh's modes are spread as follows, per atom of the crystal. Each mode is divided among the elements by their shares of its kinetic energy.

| Frequency (THz) | All | B | O | F | Sn |
| --- | --- | --- | --- | --- | --- |
| 0.00 to 1.24 | 0.1009 | 0.0036 | 0.0030 | 0.0301 | 0.0641 |
| 1.24 to 2.48 | 0.3530 | 0.0149 | 0.0095 | 0.1539 | 0.1747 |
| 2.48 to 3.72 | 0.3405 | 0.0113 | 0.0174 | 0.2296 | 0.0822 |
| 3.72 to 4.95 | 0.2031 | 0.0066 | 0.0099 | 0.1358 | 0.0508 |
| 4.95 to 6.19 | 0.1729 | 0.0040 | 0.0065 | 0.1201 | 0.0422 |
| 6.19 to 7.43 | 0.1373 | 0.0030 | 0.0046 | 0.1168 | 0.0130 |
| 7.43 to 8.67 | 0.0924 | 0.0008 | 0.0003 | 0.0809 | 0.0105 |
| 8.67 to 9.91 | 0.2862 | 0.0078 | 0.0009 | 0.2668 | 0.0107 |
| 9.91 to 11.15 | 0.0673 | 0.0004 | 0.0007 | 0.0622 | 0.0040 |
| 11.15 to 12.39 | 0.1338 | 0.0012 | 0.0188 | 0.1089 | 0.0048 |
| 12.39 to 13.62 | 0.0638 | 0.0022 | 0.0045 | 0.0543 | 0.0028 |
| 13.62 to 14.86 | 0.1685 | 0.0131 | 0.0070 | 0.1477 | 0.0007 |
| 14.86 to 16.10 | 0.0342 | 0.0029 | 0.0002 | 0.0310 | 0.0001 |
| 16.10 to 17.34 | 0.0769 | 0.0028 | 0.0258 | 0.0482 | 0.0001 |
| 17.34 to 18.58 | 0.0769 | 0.0130 | 0.0126 | 0.0512 | 0.0001 |
| 18.58 to 19.82 | 0.0769 | 0.0049 | 0.0197 | 0.0521 | 0.0002 |
| 22.30 to 23.53 | 0.0769 | 0.0021 | 0.0301 | 0.0447 | 0.0001 |
| 23.53 to 24.77 | 0.0662 | 0.0173 | 0.0108 | 0.0381 | 0.0000 |
| 24.77 to 26.01 | 0.0107 | 0.0024 | 0.0022 | 0.0061 | 0.0000 |
| 28.49 to 29.73 | 0.0688 | 0.0539 | 0.0025 | 0.0123 | 0.0001 |
| 29.73 to 30.97 | 0.0234 | 0.0183 | 0.0008 | 0.0043 | 0.0000 |
| 30.97 to 32.20 | 0.1731 | 0.1231 | 0.0266 | 0.0232 | 0.0002 |
| 32.20 to 33.44 | 0.1066 | 0.0817 | 0.0094 | 0.0154 | 0.0001 |
| 33.44 to 34.68 | 0.0462 | 0.0357 | 0.0042 | 0.0062 | 0.0000 |
| 34.68 to 35.92 | 0.0356 | 0.0281 | 0.0024 | 0.0051 | 0.0000 |
| 35.92 to 37.16 | 0.0079 | 0.0063 | 0.0005 | 0.0012 | 0.0000 |

#### Heat capacity and entropy

With x = hν/kT, a mode adds k·x²eˣ/(eˣ − 1)² to the heat capacity, k[x/(eˣ − 1) − ln(1 − e⁻ˣ)] to the entropy, and hν/2 + kT ln(1 − e⁻ˣ) to the free energy. These are averaged over the mesh, and given per atom. The mean square frequency is 254.76 THz², which corresponds to a Debye temperature of (h/k)·√(5⟨ν²⟩/3) = 989 K.

| T (K) | Free energy (meV) | Energy (meV) | Entropy (k) | Cv (k) | Cv (J/(g K)) |
| --- | --- | --- | --- | --- | --- |
| 0 | 75.55 | 75.55 | 0.0000 | 0.0000 | 0.0000 |
| 30 | 75.42 | 75.84 | 0.1637 | 0.3314 | 0.0839 |
| 40 | 75.23 | 76.20 | 0.2813 | 0.4910 | 0.1243 |
| 50 | 74.93 | 76.68 | 0.4064 | 0.6327 | 0.1602 |
| 75 | 73.72 | 78.37 | 0.7205 | 0.9240 | 0.2339 |
| 100 | 71.84 | 80.62 | 1.0196 | 1.1592 | 0.2934 |
| 125 | 69.34 | 83.34 | 1.3001 | 1.3569 | 0.3435 |
| 150 | 66.25 | 86.45 | 1.5628 | 1.5250 | 0.3860 |
| 200 | 58.47 | 93.63 | 2.0402 | 1.7943 | 0.4542 |
| 250 | 48.75 | 101.82 | 2.4638 | 2.0015 | 0.5066 |
| 300 | 37.30 | 110.82 | 2.8438 | 2.1663 | 0.5483 |
| 350 | 24.29 | 120.45 | 3.1881 | 2.2991 | 0.5820 |
| 400 | 9.87 | 130.59 | 3.5024 | 2.4067 | 0.6092 |
| 450 | −5.85 | 141.16 | 3.7911 | 2.4942 | 0.6313 |
| 500 | −22.77 | 152.06 | 4.0577 | 2.5655 | 0.6494 |
| 600 | −59.84 | 174.66 | 4.5355 | 2.6723 | 0.6764 |
| 700 | −100.76 | 198.02 | 4.9533 | 2.7460 | 0.6951 |
| 800 | −145.07 | 221.92 | 5.3236 | 2.7982 | 0.7083 |
| 900 | −192.40 | 246.21 | 5.6555 | 2.8364 | 0.7179 |
| 1000 | −242.45 | 270.78 | 5.9558 | 2.8649 | 0.7252 |

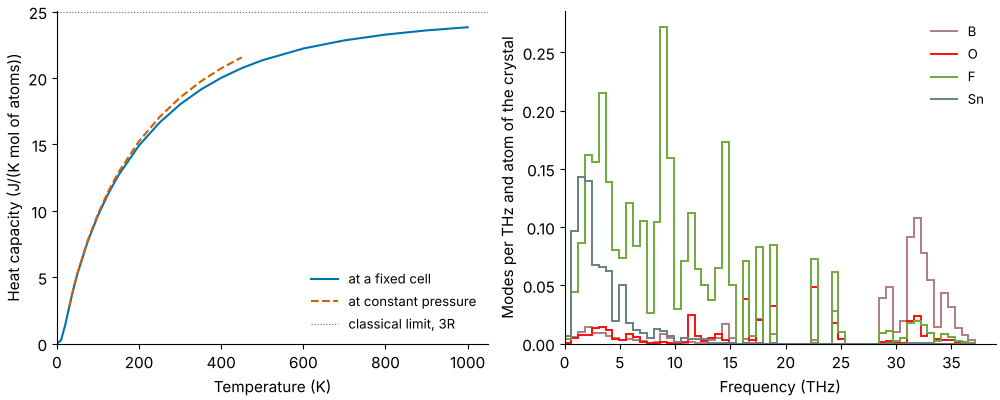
The lattice's heat capacity in S5 (left), and the density of the phonons from which it comes, divided among the elements by their shares of each mode's kinetic energy (right). The curve at constant pressure ends before the strain from warming passes 1.7% in the mean or 3% in one direction.

#### Stiffness

The cell was strained by ±0.6% in each of the six Voigt directions, with shears as engineering strains, and its atoms were relaxed each time. x, y and z are the Cartesian axes in which the conventional cell's unit vectors are a = (1.000, 0.002, −0.002), b = (0.115, 0.993, −0.001), c = (0.077, 0.058, 0.995). Stresses are in GPa, and positive in tension.

| Strain | xx | yy | zz | yz | xz | xy | Energy (meV/atom) | Largest shift (Å) |
| --- | --- | --- | --- | --- | --- | --- | --- | --- |
| +xx | 0.176 | 0.047 | 0.038 | −0.002 | −0.016 | −0.035 | 0.046 | 0.021 |
| −xx | −0.201 | −0.049 | −0.043 | 0.001 | 0.018 | 0.037 | 0.048 | 0.021 |
| +yy | 0.047 | 0.374 | 0.117 | −0.051 | −0.004 | −0.020 | 0.094 | 0.016 |
| −yy | −0.052 | −0.414 | −0.124 | 0.056 | 0.004 | 0.022 | 0.100 | 0.015 |
| +zz | 0.040 | 0.117 | 0.179 | −0.023 | −0.016 | 0.000 | 0.045 | 0.013 |
| −zz | −0.043 | −0.124 | −0.194 | 0.024 | 0.019 | 0.000 | 0.051 | 0.013 |
| +yz | −0.004 | −0.055 | −0.026 | 0.113 | 0.002 | −0.003 | 0.032 | 0.008 |
| −yz | 0.000 | 0.052 | 0.021 | −0.112 | −0.002 | 0.002 | 0.032 | 0.008 |
| +xz | −0.019 | −0.005 | −0.020 | 0.003 | 0.067 | −0.007 | 0.016 | 0.012 |
| −xz | 0.015 | 0.004 | 0.015 | −0.002 | −0.066 | 0.008 | 0.016 | 0.012 |
| +xy | −0.037 | −0.023 | −0.001 | −0.003 | −0.008 | 0.059 | 0.018 | 0.009 |
| −xy | 0.036 | 0.019 | 0.000 | 0.003 | 0.007 | −0.058 | 0.014 | 0.009 |

Each column of the stiffness is the difference between two such stresses over 0.012. So C₁₁ = (0.176 − (−0.201))/0.012 = 31.4 GPa. Making the matrix symmetric and giving it the relaxed structure's symmetry changes no entry by more than 0.1 GPa.

| C (GPa) | xx | yy | zz | yz | xz | xy |
| --- | --- | --- | --- | --- | --- | --- |
| xx | 31.4 | 8.2 | 6.8 | −0.3 | −2.8 | −6.0 |
| yy | 8.2 | 65.7 | 20.1 | −8.9 | −0.6 | −3.5 |
| zz | 6.8 | 20.1 | 31.0 | −3.9 | −2.9 | 0.0 |
| yz | −0.3 | −8.9 | −3.9 | 18.8 | 0.4 | −0.4 |
| xz | −2.8 | −0.6 | −2.9 | 0.4 | 11.0 | −1.3 |
| xy | −6.0 | −3.5 | 0.0 | −0.4 | −1.3 | 9.7 |

Its least eigenvalue is 7.1 GPa, so it resists every strain. Its inverse is the compliance S, and one over the sum of S's upper left nine entries is the static bulk modulus under even pressure, 16.2 GPa.

#### Grüneisen parameters

The force constants were calculated again in each of the twelve strained cells. A mode with eigenvector e and angular frequency ω then has γᵢ = −⟨e|∂D/∂εᵢ|e⟩/(2ω²) = −∂ln ω/∂εᵢ, where D is the dynamical matrix, and its volume parameter is the mean of γ along x, y and z. The optical modes at Γ are these. Modes within 0.005 THz share their mean. No separate long-range electric term is added to the phonons, so the splitting of longitudinal from transverse optical modes is missing at Γ and rough near it.

| Mode | THz | Mostly | γ xx | γ yy | γ zz | γ volume |
| --- | --- | --- | --- | --- | --- | --- |
| 4 | 1.00 | Sn 68% | 2.49 | 2.06 | 5.27 | 3.27 |
| 5 | 1.28 | Sn 61% | 0.98 | 1.21 | 5.22 | 2.47 |
| 6 | 1.54 | Sn 65% | 1.00 | 4.22 | 4.97 | 3.40 |
| 7 | 1.70 | F 55% | 0.21 | 2.60 | 0.07 | 0.96 |
| 8 | 1.84 | F 59% | 1.05 | 3.67 | 1.42 | 2.05 |
| 9 | 2.05 | Sn 67% | 0.53 | 4.35 | 1.33 | 2.07 |
| 10 | 2.07 | Sn 55% | 0.84 | 2.10 | 0.82 | 1.25 |
| 11 | 2.14 | Sn 48% | 0.13 | 2.56 | 1.34 | 1.34 |
| 12 | 2.16 | F 62% | 0.43 | 2.78 | 0.90 | 1.37 |
| 13 | 2.31 | F 49% | 0.20 | 3.46 | 1.86 | 1.84 |
| 14 | 2.62 | F 69% | 2.00 | 1.79 | 1.22 | 1.67 |
| 15 | 2.87 | F 75% | 1.87 | 1.60 | 0.44 | 1.30 |
| 16 | 3.05 | F 77% | 0.92 | 1.56 | 0.68 | 1.05 |
| 17 | 3.11 | F 62% | 0.18 | 2.70 | 0.56 | 1.15 |
| 18 | 3.14 | F 65% | 0.62 | 1.17 | 1.12 | 0.97 |
| 19 | 3.28 | F 56% | 0.11 | 1.62 | −0.12 | 0.54 |
| 20 | 3.30 | F 71% | 0.06 | 2.86 | 1.28 | 1.40 |
| 21 | 3.60 | F 80% | 0.46 | 2.47 | 1.30 | 1.41 |
| 22 | 3.69 | F 73% | 0.56 | 1.92 | 1.41 | 1.30 |
| 23 | 3.78 | F 70% | 0.28 | 1.44 | 0.72 | 0.81 |
| 24 | 3.95 | F 73% | −0.53 | 1.30 | 0.45 | 0.41 |
| 25 | 4.29 | F 67% | 1.41 | 1.01 | 0.64 | 1.02 |
| 26 | 4.34 | F 61% | 1.34 | 1.00 | 0.34 | 0.89 |
| 27 | 4.79 | F 77% | −0.18 | −0.07 | 0.06 | −0.06 |
| 28 | 5.32 | Sn 71% | 0.02 | 0.10 | 0.09 | 0.07 |
| 29 | 5.67 | F 73% | 0.66 | −0.03 | −0.05 | 0.19 |
| 30 | 5.91 | F 89% | −0.96 | 1.04 | 0.23 | 0.10 |
| 31 | 5.98 | F 92% | 0.46 | 1.86 | 0.25 | 0.85 |
| 32 | 6.07 | F 68% | 0.38 | 0.17 | 0.07 | 0.21 |
| 33 | 6.37 | F 88% | −3.14 | −0.32 | 0.47 | −1.00 |
| 34 | 6.81 | F 81% | 0.51 | 1.43 | −0.12 | 0.61 |
| 35 | 7.52 | F 94% | −0.84 | 1.01 | −0.03 | 0.05 |
| 36 | 7.83 | F 76% | −1.25 | −0.03 | −0.15 | −0.48 |
| 37 | 8.66 | F 98% | 0.62 | 0.38 | 0.23 | 0.41 |
| 38 | 8.88 | F 96% | 0.48 | 0.53 | 0.31 | 0.44 |
| 39 | 9.02 | F 95% | 0.30 | 0.26 | 0.12 | 0.23 |
| 40 | 9.18 | F 96% | 0.36 | 0.44 | 0.29 | 0.36 |
| 41 | 9.25 | F 95% | 0.21 | 0.40 | 0.35 | 0.32 |
| 42 | 9.45 | F 95% | 0.25 | 0.40 | 0.15 | 0.27 |
| 43 | 9.69 | F 95% | 0.34 | 0.32 | 0.35 | 0.34 |
| 44 | 9.87 | F 95% | 0.42 | 0.29 | 0.30 | 0.34 |
| 45 | 10.42 | F 95% | 0.32 | 0.62 | 0.26 | 0.40 |
| 46 | 10.92 | F 90% | −0.66 | −0.20 | −0.15 | −0.34 |
| 47 | 11.36 | F 90% | −0.41 | 0.49 | 0.05 | 0.05 |
| 48 | 11.69 | F 75% | −0.14 | 0.35 | 0.11 | 0.11 |
| 49 | 11.72 | F 75% | −0.13 | 0.32 | 0.12 | 0.11 |
| 50 | 12.59 | F 87% | −0.58 | 0.15 | 0.01 | −0.14 |
| 51 | 13.71 | F 81% | 0.13 | 0.13 | −0.02 | 0.08 |
| 52 | 13.84 | F 84% | 0.18 | 0.08 | 0.03 | 0.09 |
| 53 | 14.59 | F 88% | 0.33 | 0.12 | 0.01 | 0.15 |
| 54 | 14.63 | F 90% | 0.34 | 0.13 | −0.01 | 0.15 |
| 55 | 14.74 | F 92% | 0.14 | 0.30 | 0.10 | 0.18 |
| 56 | 14.90 | F 92% | −0.01 | 0.30 | 0.06 | 0.11 |
| 57 | 16.49 | F 62% | −0.05 | 0.24 | 0.11 | 0.10 |
| 58 | 16.56 | F 61% | −0.06 | 0.23 | 0.10 | 0.09 |
| 59 | 17.61 | F 66% | 0.04 | 0.05 | −0.02 | 0.02 |
| 60 | 17.80 | F 68% | 0.02 | 0.03 | 0.01 | 0.02 |
| 61 | 18.95 | F 68% | 0.30 | 0.11 | −0.02 | 0.13 |
| 62 | 19.09 | F 66% | 0.23 | 0.07 | 0.00 | 0.10 |
| 63 | 22.45 | F 59% | 0.05 | 0.22 | 0.13 | 0.13 |
| 64 | 22.59 | F 58% | 0.05 | 0.20 | 0.13 | 0.13 |
| 65 | 24.38 | F 57% | 0.28 | 0.23 | 0.07 | 0.20 |
| 66 | 24.76 | F 57% | 0.26 | 0.21 | 0.09 | 0.19 |
| 67 | 28.65 | B 79% | 0.36 | 0.34 | 0.14 | 0.28 |
| 68 | 28.71 | B 78% | 0.39 | 0.37 | 0.15 | 0.31 |
| 69 | 30.78 | B 80% | −0.06 | −0.41 | −0.14 | −0.20 |
| 70 | 30.91 | B 76% | −0.07 | 0.03 | 0.06 | 0.01 |
| 71 | 31.42 | B 62% | −0.01 | 0.54 | 0.21 | 0.25 |
| 72 | 31.73 | B 67% | 0.06 | 0.34 | 0.19 | 0.19 |
| 73 | 31.97 | B 77% | −0.01 | 0.09 | 0.02 | 0.04 |
| 74 | 32.44 | B 80% | −0.02 | −0.04 | 0.10 | 0.01 |
| 75 | 32.65 | B 80% | −0.06 | 0.17 | 0.19 | 0.10 |
| 76 | 33.28 | B 70% | −0.03 | 0.00 | 0.08 | 0.01 |
| 77 | 34.18 | B 80% | −0.09 | −0.10 | −0.05 | −0.08 |
| 78 | 35.34 | B 75% | 0.00 | 0.05 | 0.10 | 0.05 |

Over the whole mesh, with the branches numbered by frequency at each wave vector:

| Branch | Range (THz) | Mean γ | Its standard deviation | Heat capacity at 300 K (k) | Mostly |
| --- | --- | --- | --- | --- | --- |
| 1 | 0.13i to 1.28 | 3.22 | 1.16 | 0.990 | Sn 63% |
| 2 | 0.16 to 1.44 | 2.78 | 0.78 | 0.997 | Sn 62% |
| 3 | 0.27 to 1.59 | 2.94 | 0.83 | 0.997 | Sn 63% |
| 4 | 0.87 to 1.67 | 2.80 | 0.53 | 0.996 | Sn 64% |
| 5 | 0.99 to 1.81 | 2.79 | 0.49 | 0.995 | Sn 61% |
| 6 | 1.17 to 1.91 | 2.58 | 0.44 | 0.994 | Sn 60% |
| 7 | 1.68 to 2.04 | 2.20 | 0.36 | 0.993 | F 47% |
| 8 | 1.80 to 2.09 | 2.15 | 0.35 | 0.992 | F 47% |
| 9 | 1.92 to 2.21 | 1.78 | 0.55 | 0.991 | Sn 50% |
| 10 | 2.03 to 2.36 | 1.87 | 0.34 | 0.990 | F 55% |
| 11 | 2.14 to 2.51 | 1.79 | 0.23 | 0.989 | F 57% |
| 12 | 2.20 to 2.60 | 1.80 | 0.34 | 0.988 | F 54% |
| 13 | 2.33 to 2.70 | 1.82 | 0.43 | 0.986 | F 58% |
| 14 | 2.58 to 2.92 | 1.36 | 0.26 | 0.984 | F 60% |
| 15 | 2.79 to 3.09 | 1.25 | 0.23 | 0.982 | F 66% |
| 16 | 2.96 to 3.16 | 1.23 | 0.28 | 0.980 | F 74% |
| 17 | 3.06 to 3.30 | 1.34 | 0.25 | 0.979 | F 71% |
| 18 | 3.12 to 3.37 | 1.38 | 0.28 | 0.978 | F 75% |
| 19 | 3.24 to 3.60 | 1.25 | 0.29 | 0.976 | F 73% |
| 20 | 3.29 to 3.79 | 1.11 | 0.28 | 0.974 | F 69% |
| 21 | 3.47 to 3.88 | 0.74 | 0.35 | 0.971 | F 66% |
| 22 | 3.57 to 4.01 | 1.15 | 0.30 | 0.969 | F 55% |
| 23 | 3.80 to 4.19 | 1.29 | 0.28 | 0.966 | F 62% |
| 24 | 3.96 to 4.44 | 0.89 | 0.24 | 0.963 | F 74% |
| 25 | 4.21 to 4.55 | 0.98 | 0.25 | 0.960 | F 67% |
| 26 | 4.36 to 5.06 | 0.55 | 0.23 | 0.953 | F 74% |
| 27 | 4.81 to 5.42 | 0.22 | 0.14 | 0.945 | F 75% |
| 28 | 5.29 to 5.55 | 0.08 | 0.09 | 0.940 | Sn 60% |
| 29 | 5.55 to 5.80 | 0.36 | 0.09 | 0.934 | F 79% |
| 30 | 5.68 to 6.00 | 0.42 | 0.17 | 0.930 | F 80% |
| 31 | 5.98 to 6.36 | 0.55 | 0.22 | 0.922 | F 82% |
| 32 | 6.08 to 6.63 | 0.23 | 0.40 | 0.917 | F 79% |
| 33 | 6.46 to 7.06 | 0.49 | 0.38 | 0.904 | F 89% |
| 34 | 6.83 to 7.33 | 0.53 | 0.14 | 0.900 | F 89% |
| 35 | 7.47 to 8.29 | −0.26 | 0.20 | 0.873 | F 91% |
| 36 | 7.87 to 8.57 | −0.06 | 0.20 | 0.864 | F 81% |
| 37 | 8.58 to 8.87 | 0.28 | 0.09 | 0.852 | F 93% |
| 38 | 8.84 to 8.97 | 0.34 | 0.07 | 0.847 | F 94% |
| 39 | 8.93 to 9.07 | 0.29 | 0.06 | 0.844 | F 94% |
| 40 | 9.05 to 9.22 | 0.31 | 0.04 | 0.840 | F 94% |
| 41 | 9.11 to 9.33 | 0.36 | 0.05 | 0.837 | F 93% |
| 42 | 9.23 to 9.53 | 0.21 | 0.13 | 0.832 | F 91% |
| 43 | 9.46 to 9.69 | 0.27 | 0.03 | 0.826 | F 95% |
| 44 | 9.58 to 9.99 | 0.29 | 0.04 | 0.819 | F 94% |
| 45 | 10.42 to 10.80 | 0.00 | 0.20 | 0.792 | F 92% |
| 46 | 10.73 to 11.35 | −0.11 | 0.12 | 0.775 | F 89% |
| 47 | 11.39 to 11.69 | 0.09 | 0.03 | 0.758 | F 79% |
| 48 | 11.58 to 11.87 | 0.04 | 0.05 | 0.753 | F 78% |
| 49 | 11.71 to 12.28 | 0.06 | 0.05 | 0.742 | F 85% |
| 50 | 12.31 to 13.01 | −0.04 | 0.06 | 0.720 | F 88% |
| 51 | 13.49 to 13.81 | 0.12 | 0.02 | 0.683 | F 82% |
| 52 | 13.59 to 13.93 | 0.10 | 0.02 | 0.680 | F 83% |
| 53 | 14.34 to 14.63 | 0.10 | 0.02 | 0.651 | F 89% |
| 54 | 14.44 to 14.67 | 0.13 | 0.03 | 0.649 | F 89% |
| 55 | 14.74 to 15.01 | 0.14 | 0.01 | 0.639 | F 91% |
| 56 | 14.80 to 15.15 | 0.14 | 0.01 | 0.635 | F 91% |
| 57 | 16.47 to 16.67 | 0.11 | 0.00 | 0.574 | F 63% |
| 58 | 16.56 to 16.75 | 0.10 | 0.01 | 0.571 | F 62% |
| 59 | 17.57 to 17.73 | 0.03 | 0.01 | 0.536 | F 66% |
| 60 | 17.69 to 17.82 | 0.02 | 0.01 | 0.531 | F 67% |
| 61 | 18.76 to 19.00 | 0.13 | 0.01 | 0.492 | F 69% |
| 62 | 18.87 to 19.12 | 0.10 | 0.01 | 0.488 | F 67% |
| 63 | 22.30 to 22.49 | 0.12 | 0.01 | 0.377 | F 58% |
| 64 | 22.47 to 22.64 | 0.11 | 0.01 | 0.373 | F 58% |
| 65 | 24.33 to 24.69 | 0.19 | 0.01 | 0.319 | F 58% |
| 66 | 24.43 to 25.09 | 0.17 | 0.01 | 0.313 | F 57% |
| 67 | 28.68 to 29.54 | 0.28 | 0.02 | 0.210 | B 78% |
| 68 | 28.73 to 29.88 | 0.27 | 0.02 | 0.205 | B 78% |
| 69 | 30.82 to 31.39 | −0.02 | 0.09 | 0.173 | B 76% |
| 70 | 30.94 to 31.58 | 0.08 | 0.08 | 0.171 | B 73% |
| 71 | 31.44 to 31.78 | 0.24 | 0.06 | 0.165 | B 65% |
| 72 | 31.72 to 32.03 | 0.11 | 0.10 | 0.161 | B 72% |
| 73 | 31.96 to 32.28 | 0.05 | 0.08 | 0.157 | B 74% |
| 74 | 32.24 to 32.60 | 0.00 | 0.05 | 0.153 | B 78% |
| 75 | 32.60 to 33.23 | 0.04 | 0.05 | 0.146 | B 76% |
| 76 | 33.08 to 34.30 | 0.04 | 0.05 | 0.138 | B 73% |
| 77 | 34.06 to 35.86 | −0.04 | 0.03 | 0.122 | B 80% |
| 78 | 34.42 to 37.15 | −0.02 | 0.03 | 0.114 | B 79% |

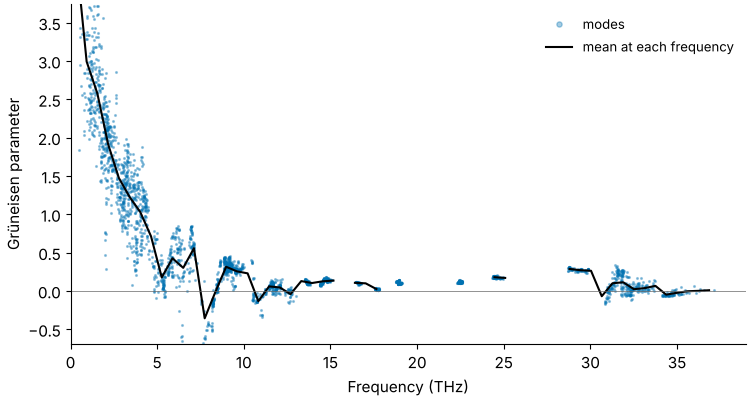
The volume Grüneisen parameters of 2,500 modes of S5 picked at random from the mesh, of which 10 lie outside the plot. A positive one softens as the crystal swells. Modes with a negative one hold 7.5% of the heat capacity at 300 K.

#### Expansion to first order

Warming at a fixed cell builds up a thermal pressure, positive in compression, whose slope with temperature is Σ c·γᵢ/V over the modes, where c is a mode's heat capacity. Letting the cell yield turns that into α = S·Σ c·γ/V. At 300 K, Cv = 2.1663 k per atom and V = 13.133 Å³ per atom, so Cv/V = 2.2773 MPa/K.

| Direction | γ, weighted by heat capacity | Thermal pressure's slope (MPa/K) | α (10⁻⁶/K) |
| --- | --- | --- | --- |
| xx | 0.692 | 1.575 | 44.96 |
| yy | 1.298 | 2.955 | 38.08 |
| zz | 0.670 | 1.527 | 21.27 |
| yz | 0.007 | 0.017 | 23.82 |
| xz | 0.082 | 0.188 | 38.61 |
| xy | −0.078 | −0.177 | 29.42 |

The first three add up to a volume coefficient of 104.3×10⁻⁶/K, and the shears are engineering strains. The tensor's principal values are 10.0, 26.7, 67.6×10⁻⁶/K. Zero-point motion alone swells the static cell by 0.89% in volume. The heat capacity at constant pressure adds T·V·α·C·α, which is 0.0623 k per atom at 300 K.

| T (K) | γ = αBV/Cv | α along a (10⁻⁶/K) | along b | along c | α volume | Volume over the static one (%) | Cp (J/(K mol of atoms)) |
| --- | --- | --- | --- | --- | --- | --- | --- |
| 30 | 1.988 | 19.02 | 11.75 | 14.55 | 42.69 | 0.944 | 2.763 |
| 40 | 1.773 | 25.02 | 17.31 | 17.83 | 56.42 | 0.993 | 4.102 |
| 50 | 1.622 | 29.54 | 21.66 | 19.90 | 66.50 | 1.055 | 5.294 |
| 75 | 1.364 | 36.42 | 28.73 | 22.48 | 81.68 | 1.243 | 7.759 |
| 100 | 1.192 | 39.81 | 32.83 | 23.65 | 89.58 | 1.458 | 9.762 |
| 125 | 1.072 | 41.62 | 35.44 | 24.35 | 94.24 | 1.688 | 11.454 |
| 150 | 0.984 | 42.69 | 37.23 | 24.82 | 97.25 | 1.928 | 12.901 |
| 200 | 0.867 | 43.87 | 39.43 | 25.38 | 100.87 | 2.424 | 15.239 |
| 250 | 0.794 | 44.51 | 40.70 | 25.71 | 102.96 | 2.934 | 17.061 |
| 300 | 0.743 | 44.92 | 41.49 | 25.93 | 104.32 | 3.452 | 18.529 |
| 350 | 0.706 | 45.20 | 42.03 | 26.09 | 105.27 | 3.976 | 19.733 |
| 400 | 0.679 | 45.40 | 42.41 | 26.21 | 105.96 | 4.504 | 20.726 |
| 450 | 0.659 | 45.54 | 42.68 | 26.31 | 106.48 | 5.036 | 21.551 |

Under 30 K the mesh is too coarse for the few modes that count. By 500 K the strain from warming has passed 1.7% in the mean or 3% in one direction, and a theory of first order gives no value.

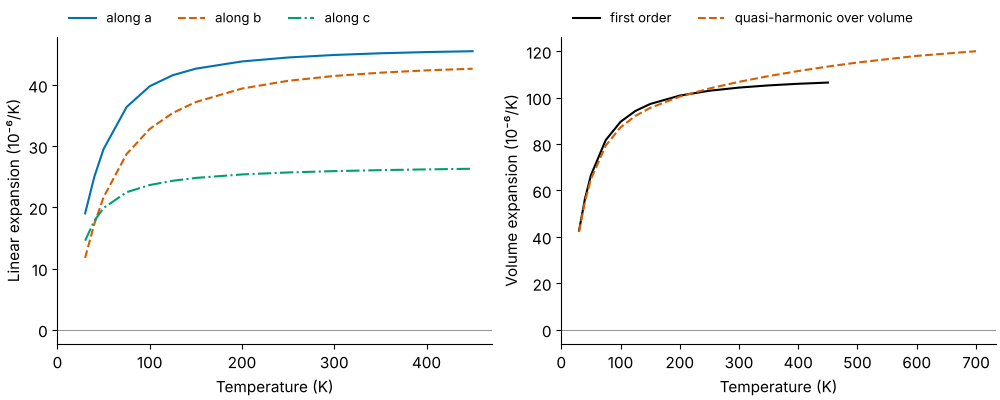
The coefficients of thermal expansion of S5, along the conventional cell's axes to first order (left) and of its volume (right). The first-order curves end before the strain from warming passes 1.7% in the mean or 3% in one direction. The quasi-harmonic curve ends where its least free energy leaves the volumes in the fit, or at 1,000 K.

#### The quasi-harmonic approximation over volume

At each of these volumes the cell's shape and the atoms were relaxed in the static potential, and the phonons were calculated again. Energies are in meV per atom, the static one being measured from the static minimum.

| Change (%) | Volume (Å³/atom) | Static energy | Static pressure (GPa) | Lowest mode (THz) | Mean (THz) | Phonons' free energy at 0 K | 300 K | 600 K | 900 K | In the fit |
| --- | --- | --- | --- | --- | --- | --- | --- | --- | --- | --- |
| −3.5 | 12.674 | 0.92 | 0.672 | 0.06i | 12.241 | 75.93 | 38.67 | −57.24 | −188.54 | yes |
| −2.0 | 12.871 | 0.29 | 0.363 | 0.06i | 12.214 | 75.77 | 38.10 | −58.32 | −190.14 | yes |
| −1.0 | 13.002 | 0.07 | 0.173 | 0.11i | 12.197 | 75.66 | 37.71 | −59.07 | −191.26 | yes |
| 0.0 | 13.133 | 0.00 | 0.000 | 0.12i | 12.178 | 75.55 | 37.29 | −59.86 | −192.44 | yes |
| 1.0 | 13.265 | 0.07 | −0.154 | 0.13i | 12.157 | 75.42 | 36.78 | −60.84 | −193.88 | yes |
| 2.0 | 13.396 | 0.25 | −0.290 | 0.14i | 12.141 | 75.32 | 36.37 | −61.63 | −195.07 | yes |
| 3.5 | 13.593 | 0.72 | −0.468 | 0.21i | 12.118 | 75.18 | 35.74 | −62.84 | −196.87 | yes |
| 5.0 | 13.790 | 1.39 | −0.622 | 0.23i | 12.097 | 75.04 | 35.15 | −63.98 | −198.55 | yes |
| 7.0 | 14.053 | 2.56 | −0.801 | 0.27i | 12.074 | 74.90 | 34.59 | −65.06 | −200.15 | yes |
| 9.5 | 14.381 | 4.39 | −0.978 | 0.29i | 12.047 | 74.74 | 33.73 | −66.72 | −202.63 | yes |

Modes that are imaginary or under 0.1 THz are left out of the sums, and take their entropy with them. So the fit uses the longest run of volumes round the static one in which a real lowest mode keeps a third of its frequency, the share that is left out changes by under 0.05%, the cell relaxed, and the results lie on smooth curves.

The static energy is fitted by a third-order Birch–Murnaghan curve, which gives the calculated pressures within 0.02 GPa, and the phonons' free energy by a parabola, which misses it at 300 K by at most 0.087 meV per atom. Their sum F is least at the equilibrium volume. There B = V·∂²F/∂V², α = (∂s/∂V)/B with s the entropy, and Cp = Cv + T·V·B·α².

| T (K) | Volume (Å³/atom) | B (GPa) | α volume (10⁻⁶/K) | The same to first order | Cp (J/(K mol of atoms)) |
| --- | --- | --- | --- | --- | --- |
| 0 | 13.2462 | 15.6 | 0.0 | 0.0 | 0.000 |
| 50 | 13.2675 | 15.3 | 64.8 | 66.5 | 5.345 |
| 75 | 13.2914 | 15.1 | 79.3 | 81.7 | 7.788 |
| 100 | 13.3196 | 14.9 | 87.2 | 89.6 | 9.770 |
| 125 | 13.3494 | 14.7 | 92.1 | 94.2 | 11.443 |
| 150 | 13.3806 | 14.5 | 95.6 | 97.3 | 12.872 |
| 200 | 13.4463 | 14.1 | 100.4 | 100.9 | 15.176 |
| 250 | 13.5155 | 13.6 | 103.9 | 103.0 | 16.967 |
| 300 | 13.5868 | 13.2 | 106.8 | 104.3 | 18.406 |
| 350 | 13.6606 | 12.8 | 109.3 | 105.3 | 19.580 |
| 400 | 13.7362 | 12.4 | 111.4 | 106.0 | 20.543 |
| 450 | 13.8134 | 12.1 | 113.4 | 106.5 | 21.338 |
| 500 | 13.8928 | 11.7 | 115.1 | none | 21.997 |
| 600 | 14.0554 | 11.0 | 118.0 | none | 23.011 |
| 700 | 14.2240 | 10.4 | 120.0 | none | 23.738 |

By 800 K the least free energy has left the volumes in the fit, and no value is given.

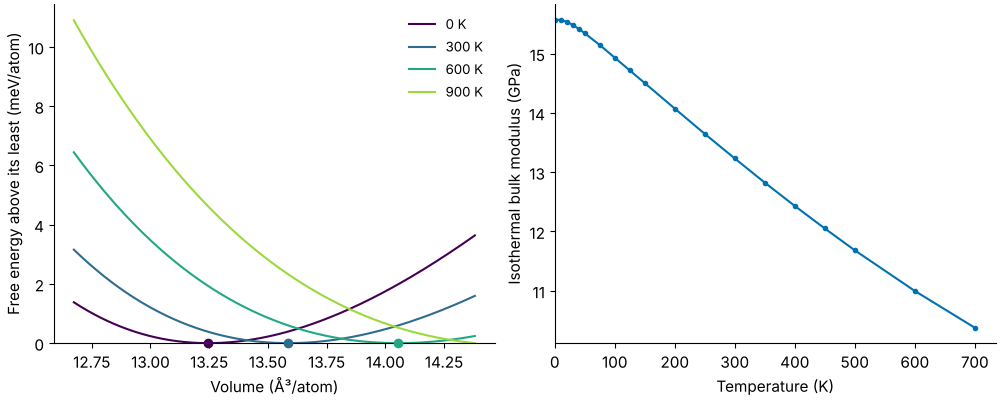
The fitted quasi-harmonic free energy of S5 against volume, each curve measured from its own lowest value, with a dot on each minimum that lies inside the range (left). The bulk modulus is the curvature at the minimum (right).

#### Error bars

The first-order calculation was repeated with a supercell of 1482 atoms, a mesh of 10×6×4 and strains of ±1.0%. Its lowest mode is 0.28i THz. At 300 K the two runs give the following.

| Run | α along a (10⁻⁶/K) | along b | along c | α volume | γ = αBV/Cv | Static B (GPa) | Cp (J/(K mol of atoms)) | Entropy (J/(K mol of atoms)) |
| --- | --- | --- | --- | --- | --- | --- | --- | --- |
| Main | 44.92 | 41.49 | 25.93 | 104.32 | 0.74 | 16.22 | 18.53 | 23.64 |
| Repeated | 36.57 | 41.47 | 31.04 | 100.58 | 0.72 | 16.24 | 18.50 | 23.65 |

The fit over volume was repeated without an outer volume.

| Fit | B (GPa) | α volume (10⁻⁶/K) |
| --- | --- | --- |
| All volumes | 13.23 | 106.80 |
| Without the smallest | 13.74 | 104.12 |
| Without the largest | 12.83 | 111.09 |

The potential was tested against r²SCAN+rVV10 in a cell of 26 atoms of S5, at rest and with every atom moved at random by about 0.06 Å along each axis, one way and then the opposite way. The part of the forces that changes sign is harmonic, and the part that keeps its sign is anharmonic.

| Part | DFT's rms force (eV/Å) | The potential's over DFT's, by least squares | Rms miss |
| --- | --- | --- | --- |
| Harmonic | 1.0716 | 1.04 | 5% |
| Anharmonic | 0.4220 | 1.05 | 5% |

Scaling each set of constants to match DFT gives a further row. The expansion goes as the cubic constants over the square of the harmonic ones, γ as their plain ratio, B as the harmonic ones, and the entropy as −1.5R times their logarithm.

| Value | Source | Arithmetic | Change |
| --- | --- | --- | --- |
| Volume expansion, first order (10⁻⁶/K) | supercell, mesh and strain | 100.58 − 104.32 | −3.74 |
| Volume expansion, first order (10⁻⁶/K) | the two theories | 106.80 − 104.32 | 2.48 |
| Volume expansion, first order (10⁻⁶/K) | the potential against DFT | 104.32 × (1.04²/1.05 − 1) | 3.14 |
| Volume expansion, quasi-harmonic over volume (10⁻⁶/K) | the two theories | 104.32 − 106.80 | −2.48 |
| Volume expansion, quasi-harmonic over volume (10⁻⁶/K) | the fit's range | 111.09 − 106.80 | 4.29 |
| Volume expansion, quasi-harmonic over volume (10⁻⁶/K) | the potential against DFT | 106.80 × (1.04²/1.05 − 1) | 3.21 |
| Grüneisen parameter, αBV/Cv | supercell, mesh and strain | 0.72 − 0.74 | −0.02 |
| Grüneisen parameter, αBV/Cv | the two theories | 2.48 × 0.0071, which is BV/Cv in 10⁶ K | 0.02 |
| Grüneisen parameter, αBV/Cv | the potential against DFT | 0.74 × (1.04/1.05 − 1) | −0.01 |
| Cp (J/(K mol of atoms)) | supercell, mesh and strain | 18.50 − 18.53 | −0.03 |
| Cp (J/(K mol of atoms)) | the expansion's bar | 2 × 5.48/104.32 × 0.52, which is Cp − Cv | 0.05 |
| Vibrational entropy (J/(K mol of atoms)) | supercell, mesh and strain | 23.65 − 23.64 | 0.01 |
| Vibrational entropy (J/(K mol of atoms)) | the potential against DFT | 1.5R × ln 1.04 | 0.49 |
| Static bulk modulus (GPa) | supercell, mesh and strain | 16.24 − 16.22 | 0.02 |
| Static bulk modulus (GPa) | the potential against DFT | 16.22 × (1/1.04 − 1) | −0.62 |
| Bulk modulus, quasi-harmonic over volume (GPa) | the fit's range | 13.74 − 13.23 | 0.51 |
| Bulk modulus, quasi-harmonic over volume (GPa) | the potential against DFT | 13.23 × (1/1.04 − 1) | −0.51 |

A value's bar is the root of the sum of the squares of its changes, and at least one in the last place that is printed.

### The polymorph's values

| At 300 K | Value | Error bar | The bar covers |
| --- | --- | --- | --- |
| Volume expansion, first order (10⁻⁶/K) | 104.3 | ±5.5 | supercell, mesh and strain; the two theories; the potential against DFT |
| Volume expansion, quasi-harmonic over volume (10⁻⁶/K) | 106.8 | ±5.9 | the two theories; the fit's range; the potential against DFT |
| Grüneisen parameter, αBV/Cv | 0.74 | ±0.03 | supercell, mesh and strain; the two theories; the potential against DFT |
| Cp (J/(K mol of atoms)) | 18.53 | ±0.06 | supercell, mesh and strain; the expansion's bar |
| Vibrational entropy (J/(K mol of atoms)) | 23.64 | ±0.49 | supercell, mesh and strain; the potential against DFT |
| Static bulk modulus (GPa) | 16.2 | ±0.6 | supercell, mesh and strain; the potential against DFT |
| Bulk modulus, quasi-harmonic over volume (GPa) | 13.2 | ±0.7 | the fit's range; the potential against DFT |
| Cp (J/(g K)) | 0.564 | ±0.002 | supercell, mesh and strain; the expansion's bar |
| Debye temperature of the hot limit, from the mean square frequency (K) | 989 | not calculated | nothing |

The linear expansion of S5 at 300 K, to first order and in 10⁻⁶/K, is:

| Run | Along a | Along b | Along c | Least principal value | Middle | Greatest |
| --- | --- | --- | --- | --- | --- | --- |
| Main | 44.9 | 41.5 | 25.9 | 10.0 | 26.7 | 67.6 |
| Repeated with other settings | 36.6 | 41.5 | 31.0 | 10.9 | 22.2 | 67.4 |

As a test, six supercells were drawn from the harmonic phonons' own distribution of displacements, with zero-point motion. This is the rms force that the harmonic constants miss in them, as a share of the whole, at the first of 100, 300 and 600 K where it passes 40%. The test's supercell is smaller than the phonons', and has harmonic constants of its own. A large share need not shift an element's mean frequency much.

| T (K) | All atoms of S5 | B | O | F | Sn |
| --- | --- | --- | --- | --- | --- |
| 300 | 31% | 24% | 29% | 36% | 42% |
| 600 | 45% | 32% | 41% | 53% | 50% |

No bar covers anharmonicity beyond the quasi-harmonic level or the functional's error. The test against DFT enters only as overall ratios of the forces in a fixed cell, and strains nothing, so the potential's error can be far over these bars, most of all in the bulk modulus. With the force constants interpolated between the supercell's own wave vectors, S5 has imaginary modes down to 0.18i THz, which are left out of any sum that meets them. At q = (−1/16, −1/16, −1/16) in the conventional cell's reciprocal axes, interpolation gives 0.18i THz, and a supercell that holds that wave vector gives 0.27 THz. So that mode is an artefact of the interpolation. In S5 45% of the rms force at 600 K isn't harmonic, so its values at that temperature and above are rough. For Sn in S5 42% of the rms force isn't harmonic at 300 K, so that element's motion is rough from there. No separate long-range electric term is added to the phonons, so the splitting of longitudinal from transverse optical modes is missing at Γ and rough near it. Values above room temperature assume that the phase survives.

## Thermal conductivity of the lattice of polymorph S5

The phonons here are calculated in the learned interatomic potential that was used for the structure search.

Phonons carry heat in two ways. Each mode travels as a particle until it is scattered, which gives κ = Σ c·v·v·τ/V from its heat capacity c, group velocity v and lifetime τ. Where branches lie closer together than their widths, heat also passes between them like a wave. That second part, the coherence, comes from the terms of the Green–Kubo formula that join two different branches at one wave vector, each weighted by a Lorentzian of their difference in frequency with the sum of their widths. It is negligible in simple crystals, but its share grows with temperature, and it can dominate in large or soft cells. Both need the modes' widths, and so the cubic part of the energy.

### Polymorph S5

The structure (26 atoms in the primitive cell) is at rest in the potential, and its harmonic constants come from a supercell of 2496 atoms.

#### How anharmonic it is

Six supercells were drawn at each temperature from the harmonic phonons' own distribution of displacements, with zero-point motion and without modes under 0.3 THz. The measure is the rms of the force that the harmonic constants miss, over the rms of the whole force. The test's supercell is smaller than the phonons', and has harmonic constants of its own. Perturbation theory is taken here to be rough where that passes 0.4.

| T (K) | All atoms | B | O | F | Sn |
| --- | --- | --- | --- | --- | --- |
| 100 | 0.250 | 0.241 | 0.189 | 0.273 | 0.268 |
| 300 | 0.309 | 0.237 | 0.294 | 0.356 | 0.419 |
| 600 | 0.448 | 0.321 | 0.405 | 0.533 | 0.501 |

#### Third-order force constants

Each atom of the primitive cell was moved by ±0.03 Å along each axis, together with each atom within 4.97 Å of it, in a supercell of 130 atoms. That took 37,512 supercells. From the force F on a third atom, Φ = −[F(+,+) − F(+,−) − F(−,+) + F(−,−)]/(4h²), where h is the step. The constants were kept for the 20,588 ordered sets of three atoms, the first in the primitive cell, that all lie within that range of one another. They should not depend on the order of the three, and averaging over the orders changed them by 0.58%. They should also sum to zero over any one atom, since moving the whole crystal costs nothing. The cut-off breaks that rule slightly, and restoring it changed them by 0.58%.

#### Widths

A mode decays into two others, or merges with one, at a rate given by the golden rule, and its width is that rate over 2π. The sum runs over a mesh of 216 wave vectors, of which 110 are distinct, with tetrahedra for the conservation of energy. Natural isotopes add a width that doesn't depend on temperature. Widths here are full widths in THz, and a lifetime is τ = 1/(2π × width). These are the optical modes at Γ. The rule fails for a mode that is wider than its frequency, and overstates the isotopes' width in a flat branch. No separate long-range electric term is added to the phonons, so the splitting of longitudinal from transverse optical modes is missing at Γ and rough near it.

| Mode | THz | Width at 100 K | 300 K | 600 K | From isotopes | Lifetime at 300 K (ps) |
| --- | --- | --- | --- | --- | --- | --- |
| 4 | 1.00 | 0.0106 | 0.0347 | 0.0701 | 0.0001 | 4.58 |
| 5 | 1.28 | 0.0099 | 0.0325 | 0.0658 | 0.0002 | 4.87 |
| 6 | 1.54 | 0.0218 | 0.0728 | 0.1477 | 0.0003 | 2.18 |
| 7 | 1.70 | 0.0304 | 0.1066 | 0.2181 | 0.0002 | 1.49 |
| 8 | 1.84 | 0.0377 | 0.1295 | 0.2638 | 0.0003 | 1.23 |
| 9 | 2.05 | 0.0527 | 0.1837 | 0.3749 | 0.0016 | 0.859 |
| 10 | 2.07 | 0.0280 | 0.0993 | 0.2036 | 0.0007 | 1.59 |
| 11 | 2.14 | 0.0363 | 0.1292 | 0.2651 | 0.0007 | 1.22 |
| 12 | 2.16 | 0.0498 | 0.1732 | 0.3536 | 0.0003 | 0.918 |
| 13 | 2.31 | 0.0574 | 0.2077 | 0.4271 | 0.0007 | 0.764 |
| 14 | 2.62 | 0.0643 | 0.2171 | 0.4422 | 0.0002 | 0.732 |
| 15 | 2.87 | 0.0708 | 0.2373 | 0.4865 | 0.0001 | 0.670 |
| 16 | 3.05 | 0.0671 | 0.2243 | 0.4573 | 0.0002 | 0.709 |
| 17 | 3.11 | 0.0602 | 0.2018 | 0.4112 | 0.0005 | 0.787 |
| 18 | 3.14 | 0.0646 | 0.2129 | 0.4324 | 0.0006 | 0.746 |
| 19 | 3.28 | 0.0726 | 0.2503 | 0.5118 | 0.0007 | 0.634 |
| 20 | 3.30 | 0.0641 | 0.2141 | 0.4364 | 0.0005 | 0.742 |
| 21 | 3.60 | 0.0922 | 0.2910 | 0.5878 | 0.0002 | 0.547 |
| 22 | 3.69 | 0.0896 | 0.2839 | 0.5737 | 0.0003 | 0.560 |
| 23 | 3.78 | 0.0859 | 0.2740 | 0.5541 | 0.0005 | 0.580 |
| 24 | 3.95 | 0.0891 | 0.3074 | 0.6271 | 0.0002 | 0.517 |
| 25 | 4.29 | 0.1220 | 0.3667 | 0.7375 | 0.0014 | 0.432 |
| 26 | 4.34 | 0.0818 | 0.2581 | 0.5216 | 0.0012 | 0.614 |
| 27 | 4.79 | 0.0939 | 0.3005 | 0.6141 | 0.0000 | 0.530 |
| 28 | 5.32 | 0.0707 | 0.2282 | 0.4644 | 0.0303 | 0.616 |
| 29 | 5.67 | 0.0812 | 0.2494 | 0.5034 | 0.0015 | 0.634 |
| 30 | 5.91 | 0.1883 | 0.5987 | 1.2125 | 0.0001 | 0.266 |
| 31 | 5.98 | 0.1303 | 0.3999 | 0.8093 | 0.0000 | 0.398 |
| 32 | 6.07 | 0.0942 | 0.2824 | 0.5679 | 0.0001 | 0.563 |
| 33 | 6.37 | 0.2457 | 0.7954 | 1.6101 | 0.0001 | 0.200 |
| 34 | 6.81 | 0.1436 | 0.4380 | 0.8845 | 0.0001 | 0.363 |
| 35 | 7.52 | 0.1734 | 0.5122 | 1.0286 | 0.0000 | 0.311 |
| 36 | 7.83 | 0.1367 | 0.4384 | 0.8897 | 0.0000 | 0.363 |
| 37 | 8.66 | 0.1395 | 0.4539 | 0.9240 | 0.0001 | 0.351 |
| 38 | 8.88 | 0.0489 | 0.1440 | 0.2965 | 0.0007 | 1.10 |
| 39 | 9.02 | 0.0958 | 0.3071 | 0.6310 | 0.0004 | 0.518 |
| 40 | 9.18 | 0.0868 | 0.2634 | 0.5362 | 0.0002 | 0.604 |
| 41 | 9.25 | 0.0769 | 0.2233 | 0.4540 | 0.0005 | 0.711 |
| 42 | 9.45 | 0.0776 | 0.2450 | 0.5023 | 0.0003 | 0.649 |
| 43 | 9.69 | 0.0903 | 0.2767 | 0.5682 | 0.0002 | 0.575 |
| 44 | 9.87 | 0.1703 | 0.4839 | 0.9700 | 0.0001 | 0.329 |
| 45 | 10.42 | 0.2346 | 0.6459 | 1.2850 | 0.0000 | 0.246 |
| 46 | 10.92 | 0.3485 | 0.8642 | 1.6920 | 0.0004 | 0.184 |
| 47 | 11.36 | 0.3474 | 0.8453 | 1.6481 | 0.0000 | 0.188 |
| 48 | 11.69 | 0.1129 | 0.3291 | 0.6642 | 0.0016 | 0.481 |
| 49 | 11.72 | 0.1148 | 0.3070 | 0.6123 | 0.0004 | 0.518 |
| 50 | 12.59 | 0.3385 | 0.7654 | 1.4861 | 0.0005 | 0.208 |
| 51 | 13.71 | 0.0941 | 0.2281 | 0.4518 | 0.0029 | 0.689 |
| 52 | 13.84 | 0.1166 | 0.2882 | 0.5725 | 0.0006 | 0.551 |
| 53 | 14.59 | 0.0663 | 0.1578 | 0.3105 | 0.0074 | 0.963 |
| 54 | 14.63 | 0.0542 | 0.1273 | 0.2501 | 0.0053 | 1.20 |
| 55 | 14.74 | 0.0766 | 0.1879 | 0.3760 | 0.0030 | 0.834 |
| 56 | 14.90 | 0.0916 | 0.1998 | 0.3847 | 0.0086 | 0.764 |
| 57 | 16.49 | 0.0938 | 0.2329 | 0.4655 | 0.0192 | 0.631 |
| 58 | 16.56 | 0.1335 | 0.3017 | 0.5899 | 0.0005 | 0.527 |
| 59 | 17.61 | 0.0273 | 0.0622 | 0.1331 | 0.1307 | 0.825 |
| 60 | 17.80 | 0.0311 | 0.0699 | 0.1446 | 0.0225 | 1.72 |
| 61 | 18.95 | 0.0862 | 0.1648 | 0.3094 | 0.0163 | 0.879 |
| 62 | 19.09 | 0.0848 | 0.1772 | 0.3413 | 0.0196 | 0.809 |
| 63 | 22.45 | 0.0530 | 0.1873 | 0.4456 | 0.0190 | 0.771 |
| 64 | 22.59 | 0.0355 | 0.1509 | 0.3797 | 0.0290 | 0.884 |
| 65 | 24.38 | 0.0297 | 0.1320 | 0.2992 | 0.1121 | 0.652 |
| 66 | 24.76 | 0.0273 | 0.1083 | 0.2394 | 0.0431 | 1.05 |
| 67 | 28.65 | 0.1754 | 0.5480 | 1.1298 | 0.0000 | 0.290 |
| 68 | 28.71 | 0.1526 | 0.4321 | 0.8797 | 0.6772 | 0.143 |
| 69 | 30.78 | 0.2034 | 0.6975 | 1.4577 | 0.0000 | 0.228 |
| 70 | 30.91 | 0.1377 | 0.4486 | 0.9249 | 0.4562 | 0.176 |
| 71 | 31.42 | 1.1585 | 1.7998 | 3.0957 | 0.4614 | 0.0704 |
| 72 | 31.73 | 0.1913 | 0.4718 | 0.9199 | 0.2278 | 0.227 |
| 73 | 31.97 | 0.2811 | 0.6619 | 1.2689 | 0.0996 | 0.209 |
| 74 | 32.44 | 0.2980 | 0.6308 | 1.1822 | 0.5433 | 0.136 |
| 75 | 32.65 | 0.2388 | 0.5916 | 1.1465 | 0.1898 | 0.204 |
| 76 | 33.28 | 0.4183 | 0.9731 | 1.8525 | 0.4151 | 0.115 |
| 77 | 34.18 | 0.3760 | 0.7833 | 1.4445 | 0.3133 | 0.145 |
| 78 | 35.34 | 0.4311 | 0.7631 | 1.3401 | 0.2433 | 0.158 |

Over the whole mesh at 300 K, with the branches numbered by frequency and the means weighted by heat capacity:

| Branch | Mean THz | Heat capacity (kJ/(m³ K)) | Mean speed (km/s) | Mean width (THz) | Particle conductivity (mW/(m K)) |
| --- | --- | --- | --- | --- | --- |
| 1 | 0.95 | 39.8 | 1.007 | 0.0661 | 80.1 |
| 2 | 1.07 | 40.1 | 0.913 | 0.0633 | 70.6 |
| 3 | 1.20 | 40.1 | 0.883 | 0.0680 | 57.2 |
| 4 | 1.33 | 40.3 | 0.805 | 0.0776 | 34.0 |
| 5 | 1.53 | 40.2 | 0.758 | 0.0832 | 29.4 |
| 6 | 1.65 | 40.2 | 0.641 | 0.0907 | 16.3 |
| 7 | 1.85 | 40.1 | 0.458 | 0.1254 | 4.5 |
| 8 | 1.96 | 40.1 | 0.389 | 0.1302 | 2.9 |
| 9 | 2.07 | 40.1 | 0.353 | 0.1373 | 2.5 |
| 10 | 2.19 | 40.0 | 0.366 | 0.1392 | 2.5 |
| 11 | 2.32 | 40.0 | 0.389 | 0.1530 | 2.6 |
| 12 | 2.42 | 39.9 | 0.391 | 0.1671 | 2.5 |
| 13 | 2.59 | 39.9 | 0.416 | 0.1871 | 3.0 |
| 14 | 2.78 | 39.8 | 0.372 | 0.1889 | 2.0 |
| 15 | 2.94 | 39.7 | 0.330 | 0.2078 | 1.4 |
| 16 | 3.07 | 39.6 | 0.262 | 0.2070 | 0.9 |
| 17 | 3.16 | 39.6 | 0.293 | 0.2173 | 1.0 |
| 18 | 3.26 | 39.5 | 0.293 | 0.2324 | 1.0 |
| 19 | 3.38 | 39.5 | 0.392 | 0.2314 | 1.7 |
| 20 | 3.54 | 39.4 | 0.502 | 0.2140 | 3.1 |
| 21 | 3.69 | 39.3 | 0.394 | 0.2559 | 1.7 |
| 22 | 3.83 | 39.2 | 0.395 | 0.2389 | 1.7 |
| 23 | 4.02 | 39.1 | 0.424 | 0.2900 | 1.6 |
| 24 | 4.20 | 38.9 | 0.556 | 0.2961 | 2.9 |
| 25 | 4.39 | 38.8 | 0.388 | 0.3109 | 1.2 |
| 26 | 4.77 | 38.5 | 0.817 | 0.3450 | 5.1 |
| 27 | 5.18 | 38.2 | 0.570 | 0.3443 | 3.0 |
| 28 | 5.38 | 38.0 | 0.240 | 0.2316 | 0.7 |
| 29 | 5.67 | 37.8 | 0.298 | 0.3038 | 0.8 |
| 30 | 5.86 | 37.6 | 0.363 | 0.3483 | 1.0 |
| 31 | 6.21 | 37.3 | 0.383 | 0.3928 | 1.0 |
| 32 | 6.41 | 37.1 | 0.633 | 0.4021 | 2.7 |
| 33 | 6.92 | 36.5 | 0.459 | 0.3683 | 1.7 |
| 34 | 7.07 | 36.4 | 0.512 | 0.3344 | 2.6 |
| 35 | 8.01 | 35.3 | 0.840 | 0.6727 | 3.7 |
| 36 | 8.33 | 34.9 | 0.770 | 0.4311 | 4.6 |
| 37 | 8.74 | 34.4 | 0.310 | 0.4170 | 0.8 |
| 38 | 8.89 | 34.3 | 0.149 | 0.2331 | 0.2 |
| 39 | 9.00 | 34.1 | 0.191 | 0.2673 | 0.3 |
| 40 | 9.11 | 34.0 | 0.217 | 0.2178 | 0.5 |
| 41 | 9.20 | 33.9 | 0.230 | 0.2529 | 0.5 |
| 42 | 9.38 | 33.6 | 0.459 | 0.4201 | 1.2 |
| 43 | 9.56 | 33.4 | 0.247 | 0.2683 | 0.5 |
| 44 | 9.76 | 33.1 | 0.393 | 0.3541 | 0.9 |
| 45 | 10.58 | 32.0 | 0.619 | 0.8933 | 1.0 |
| 46 | 11.08 | 31.3 | 0.795 | 0.7409 | 2.1 |
| 47 | 11.55 | 30.7 | 0.399 | 0.4928 | 0.7 |
| 48 | 11.69 | 30.4 | 0.365 | 0.3644 | 0.9 |
| 49 | 12.00 | 30.0 | 0.863 | 0.5521 | 2.8 |
| 50 | 12.61 | 29.1 | 0.735 | 0.6494 | 1.6 |
| 51 | 13.61 | 27.6 | 0.230 | 0.2922 | 0.3 |
| 52 | 13.71 | 27.5 | 0.279 | 0.2723 | 0.5 |
| 53 | 14.48 | 26.3 | 0.251 | 0.1347 | 0.7 |
| 54 | 14.55 | 26.2 | 0.231 | 0.1451 | 0.6 |
| 55 | 14.82 | 25.8 | 0.251 | 0.1703 | 0.7 |
| 56 | 14.91 | 25.7 | 0.340 | 0.1953 | 1.1 |
| 57 | 16.57 | 23.2 | 0.176 | 0.2615 | 0.2 |
| 58 | 16.67 | 23.1 | 0.169 | 0.2525 | 0.2 |
| 59 | 17.62 | 21.7 | 0.173 | 0.1538 | 0.4 |
| 60 | 17.75 | 21.5 | 0.151 | 0.1368 | 0.2 |
| 61 | 18.88 | 19.9 | 0.207 | 0.1941 | 0.3 |
| 62 | 19.00 | 19.7 | 0.212 | 0.1937 | 0.3 |
| 63 | 22.41 | 15.2 | 0.184 | 0.2189 | 0.2 |
| 64 | 22.55 | 15.1 | 0.163 | 0.1759 | 0.1 |
| 65 | 24.46 | 12.9 | 0.427 | 0.2645 | 0.7 |
| 66 | 24.67 | 12.7 | 0.534 | 0.1672 | 1.8 |
| 67 | 29.10 | 8.5 | 0.762 | 1.4638 | 0.3 |
| 68 | 29.33 | 8.3 | 1.066 | 1.6452 | 0.5 |
| 69 | 31.10 | 7.0 | 0.492 | 1.9041 | 0.1 |
| 70 | 31.25 | 6.9 | 0.652 | 1.7985 | 0.1 |
| 71 | 31.60 | 6.7 | 0.414 | 2.1351 | 0.1 |
| 72 | 31.85 | 6.5 | 0.374 | 1.8722 | 0.0 |
| 73 | 32.11 | 6.3 | 0.538 | 1.5410 | 0.1 |
| 74 | 32.36 | 6.2 | 0.465 | 1.9324 | 0.1 |
| 75 | 32.83 | 5.9 | 0.795 | 1.4368 | 0.2 |
| 76 | 33.38 | 5.6 | 1.270 | 1.5043 | 0.8 |
| 77 | 34.62 | 4.9 | 2.022 | 1.3917 | 1.3 |
| 78 | 35.23 | 4.6 | 2.427 | 1.3128 | 2.2 |

The heat capacity comes to 2.28 MJ/(m³ K), and the last column to 0.383 W/(m K). The mean mode moves at 0.46 km/s and has a width of 0.32 THz, against a mean spacing between branches of 37.15/78 = 0.48 THz. Weighted by the particle conductivity, the median speed is 1.51 km/s, the median lifetime 3.1 ps and the median mean free path 4.2 nm.

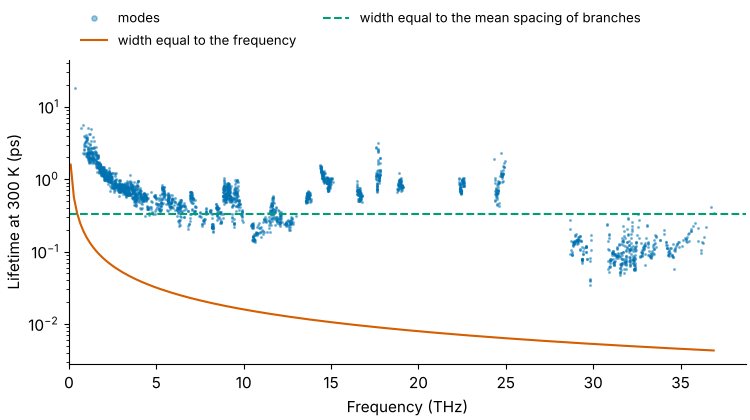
The lifetimes at 300 K of 2,500 modes of S5, picked at random from the mesh's distinct wave vectors. Modes below the dashed line overlap their neighbours, as do some above it where branches crowd. Below the solid line a mode would hardly oscillate, and none of those drawn lies there.

#### The conductivity

Conductivities are in W/(m K). x, y and z are the Cartesian axes in which the conventional cell's unit vectors are a = (1.000, 0.002, −0.002), b = (0.115, 0.993, −0.001), c = (0.077, 0.058, 0.995).

| T (K) | xx | yy | zz | yz | xz | xy | Mean as particles | Mean between branches | Mean in total | Width ÷ frequency, capped at 100%, mean by heat capacity |
| --- | --- | --- | --- | --- | --- | --- | --- | --- | --- | --- |
| 50 | 2.269 | 3.239 | 1.942 | −0.224 | −0.326 | −0.128 | 2.441 | 0.042 | 2.483 | 0.8% |
| 100 | 1.178 | 1.562 | 0.906 | −0.093 | −0.135 | −0.062 | 1.102 | 0.113 | 1.215 | 1.9% |
| 150 | 0.914 | 1.142 | 0.673 | −0.054 | −0.087 | −0.046 | 0.735 | 0.175 | 0.910 | 2.8% |
| 200 | 0.801 | 0.961 | 0.583 | −0.034 | −0.066 | −0.039 | 0.557 | 0.224 | 0.782 | 3.6% |
| 300 | 0.709 | 0.811 | 0.527 | −0.014 | −0.050 | −0.034 | 0.383 | 0.299 | 0.683 | 5.0% |
| 400 | 0.677 | 0.757 | 0.523 | −0.004 | −0.045 | −0.033 | 0.297 | 0.355 | 0.653 | 6.3% |
| 500 | 0.665 | 0.734 | 0.534 | 0.002 | −0.044 | −0.033 | 0.245 | 0.399 | 0.644 | 7.7% |
| 600 | 0.661 | 0.724 | 0.549 | 0.007 | −0.044 | −0.032 | 0.209 | 0.435 | 0.645 | 9.0% |
| 750 | 0.662 | 0.719 | 0.575 | 0.013 | −0.045 | −0.032 | 0.172 | 0.480 | 0.652 | 11.1% |
| 900 | 0.668 | 0.721 | 0.602 | 0.019 | −0.046 | −0.032 | 0.146 | 0.517 | 0.663 | 13.1% |

At 300 K the principal values are 0.513, 0.713 and 0.821, and the terms between branches give 44% of the mean. From 300 to 600 K the mean goes as T to the power −0.08, where particles with a classical heat capacity would give −1. The value at 50 K hangs on few modes, and is the least sure.

With the heat capacity C, the mean conductivity gives the diffusivity κ/C, which sets how fast a change of temperature spreads, and the effusivity √(κC), which sets how much heat a surface takes up.

| T (K) | κ (W/(m K)) | C (MJ/(m³ K)) | Diffusivity (mm²/s) | Effusivity (W √s/(m² K)) |
| --- | --- | --- | --- | --- |
| 100 | 1.22 | 1.22 | 0.998 | 1220 |
| 300 | 0.683 | 2.28 | 0.300 | 1250 |
| 600 | 0.645 | 2.81 | 0.230 | 1350 |

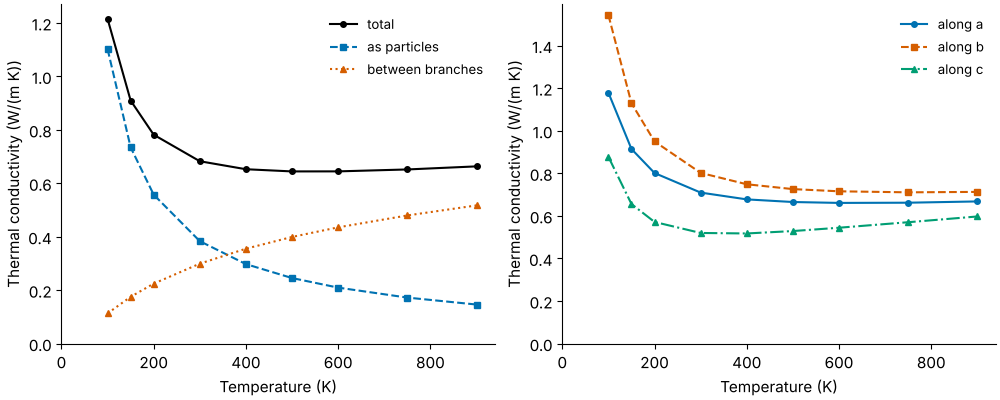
The lattice's thermal conductivity of S5, from the first run (on a mesh, with Lorentzian lines), as the mean over directions with its two parts (left), and in total along the conventional cell's axes (right).

#### Which phonons carry it

| Frequency (THz) | Particle conductivity at 300 K (mW/(m K)) |
| --- | --- |
| 0.00 to 1.85 | 289.6 |
| 1.85 to 3.69 | 30.9 |
| 3.69 to 5.54 | 16.6 |
| 5.54 to 7.38 | 9.7 |
| 7.38 to 9.23 | 10.4 |
| 9.23 to 11.07 | 5.1 |
| 11.07 to 12.92 | 6.9 |
| 12.92 to 14.76 | 2.2 |
| 14.76 to 16.61 | 1.9 |
| 16.61 to 18.45 | 0.8 |
| 18.45 to 20.30 | 0.6 |
| 20.30 to 22.14 | 0.0 |
| 22.14 to 23.99 | 0.3 |
| 23.99 to 25.83 | 2.5 |
| 25.83 to 27.68 | 0.0 |
| 27.68 to 29.52 | 0.7 |
| 29.52 to 31.37 | 0.3 |
| 31.37 to 33.21 | 0.5 |
| 33.21 to 35.06 | 2.0 |
| 35.06 to 36.90 | 2.3 |

| Mean free path up to (nm) | Share of the particle conductivity |
| --- | --- |
| 0.12 | 0.8% |
| 0.24 | 4.6% |
| 0.48 | 14.0% |
| 0.96 | 24.4% |
| 1.9 | 33.9% |
| 3.9 | 47.7% |
| 7.7 | 62.4% |
| 15 | 79.7% |
| 31 | 89.0% |

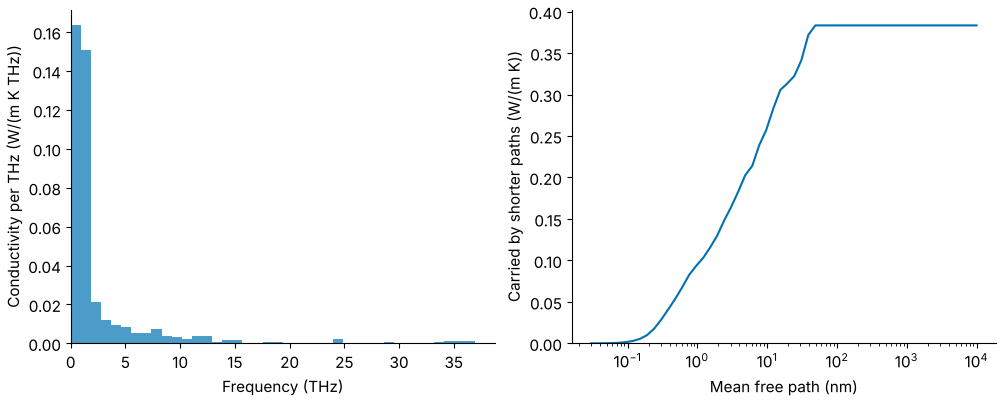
Which phonons of S5 carry the particle part of the conductivity at 300 K, by frequency (left) and accumulated over mean free path (right). Half of it comes from under 1.1 THz, and half from paths shorter than 4.2 nm.

Walls a distance L apart add a rate of about v/L to each mode. This is the mean conductivity with them, taking the terms between branches as unchanged, beside that of an isotopically pure crystal.

| T (K) | Large crystal | L = 10 nm | L = 30 nm | L = 100 nm | L = 1,000 nm | No isotopes |
| --- | --- | --- | --- | --- | --- | --- |
| 100 | 1.22 | 0.561 | 0.773 | 0.984 | 1.18 | 1.22 |
| 300 | 0.683 | 0.550 | 0.610 | 0.653 | 0.679 | 0.690 |
| 600 | 0.645 | 0.598 | 0.622 | 0.637 | 0.644 | 0.652 |

#### Convergence

At 300 K, as means over directions in W/(m K):

| Run | Wave vectors | Range of the constants (Å) | As particles | Between branches | Total |
| --- | --- | --- | --- | --- | --- |
| Main | 216 | 4.97 | 0.383 | 0.299 | 0.683 |
| Coarser mesh | 105 | 4.97 | 0.373 | 0.305 | 0.677 |
| Coarser mesh and shorter range | 105 | 4.07 | 0.329 | 0.308 | 0.637 |

The bar below also uses the test against r²SCAN+rVV10 that was made for the thermal expansion, in which the potential's harmonic forces were 1.04 times DFT's, and its anharmonic ones 1.05 times.

The runs' differences give an error bar on the mean at 300 K. Where the finer mesh gives more, what a mesh misses is taken to go as its spacing. The particle part goes as the harmonic constants to the power 3.5, over the square of the cubic ones, and the coherence roughly as the root of the harmonic ones. Scaling each set to match DFT's forces gives the last two rows.

| Source | Arithmetic | Change (W/(m K)) |
| --- | --- | --- |
| Mesh, carried on to an endless one | (0.683 − 0.677)/(∛(216/105) − 1) | 0.022 |
| Range of the constants | 0.637 − 0.677 | −0.040 |
| The potential against DFT, in the particle part | 0.383 × (1.05²/1.04^3.5 − 1) | −0.015 |
| The potential against DFT, in the coherence | 0.299 × (1/√1.04 − 1) | −0.006 |

The root of the sum of their squares is 0.048 W/(m K).

A finite mesh misses the longest sound waves, and relaxation times treat collisions that keep the crystal momentum as if they resisted the flow. Both tend to make the value too low, and leaving out four-phonon scattering and defects makes it too high.

### The polymorph's values

At 300 K the mean is 0.68 ± 0.05 W/(m K). That bar is the mean's alone, and covers the mesh and the range of the third-order constants, and the potential's difference from DFT. It doesn't cover the harmonic supercell's size, four-phonon scattering, the shift of frequencies with temperature or defects, which may matter more.

At 300 K S5 conducts 0.709, 0.802 and 0.520 W/(m K) along its conventional axes a, b and c. Half of its particle part comes from mean free paths under 4.2 nm, and grains of 30 nm would bring the mean down to 0.610 W/(m K).

The formula for the coherence counts beating within one layer, chain or molecular unit as flow, even where no force joins that unit to the next. So it can overstate the conductivity across weak bonds, and with it the mean, which the bar doesn't cover. With the force constants interpolated between the supercell's own wave vectors, S5 has imaginary modes down to 0.18i THz, which are left out of any sum that meets them. At q = (−1/16, −1/16, −1/16) in the conventional cell's reciprocal axes, interpolation gives 0.18i THz, and a supercell that holds that wave vector gives 0.27 THz. So that mode is an artefact of the interpolation. In S5 45% of the rms force at 600 K isn't harmonic, so its values at that temperature and above are rough. For Sn in S5 42% of the rms force isn't harmonic at 300 K, so that element's motion is rough from there. No separate long-range electric term is added to the phonons, so the splitting of longitudinal from transverse optical modes is missing at Γ and rough near it. The values are for a perfect crystal, and assume that the phase survives at each temperature.

The terms between branches here have Lorentzian lines, which overstate the pairs of modes that lie far apart in frequency. A rough test took the modes as damped oscillators instead, with 16 wave vectors, a small supercell and the widths found before. At 300 K it lowers the mean conductivity of S5 by 8%, or 11% in the worst direction. So the values with Lorentzians are probably too high by about that much, which their bars don't cover.

Further known sources of error: the Lorentzian lines, which overstate the terms between branches.

## Inelastic neutron scattering of polymorph S5

The phonons here are calculated in the learned interatomic potential that was used for the structure search.

A neutron that creates a phonon loses that phonon's energy, so the scattering at each momentum transfer Q maps the spectrum. For one mode of angular frequency ω and eigenvector e, the strength is |Σ b·exp(−Q·U·Q/2)·(Q·e)/√m|²·(n + 1)·ħ/(2ω). Σ runs over the primitive cell's N atoms, b is the natural element's coherent scattering length in pymatgen's table, U the atom's mean square displacement, m its mass and n the mode's occupation. The dynamical matrix is taken at Q with the atoms' positions in its phases, so e already holds the phase factor through which the atoms interfere. S(Q, E) is the sum of the strengths in an energy bin, averaged over the directions of Q, and divided by N and by the bin's width. Modes under 0.1 THz are left out.

### Polymorph S5

The phonons are the learned potential's, from a supercell of 2496 atoms. In each of 40 shells of Q, 0.25 1/Å thick, 100 vectors were drawn at random. The table gives S(Q, E) in thousandths of fm² per meV and atom, averaged over ranges of Q in 1/Å. Empty rows are skipped. Below the optical modes the scattering comes from few of the vectors, and is the least sure. Warming fills the low modes, but its thermal factor also weakens every one-phonon line, so the warm spectrum can lie under the cold one at high energies.

| Energy (meV) | 20 K, Q 0 to 2 | 20 K, Q 2 to 4 | 20 K, Q 4 to 6 | 20 K, Q 6 to 8 | 20 K, Q 8 to 10 | 300 K, Q 2 to 10 |
| --- | --- | --- | --- | --- | --- | --- |
| 0.0 to 2.6 | 1.6 | 30.7 | 35.6 | 61.0 | 107.5 | 268.3 |
| 2.6 to 5.2 | 6.7 | 51.6 | 136.1 | 221.3 | 351.1 | 466.4 |
| 5.2 to 7.9 | 8.0 | 54.8 | 147.6 | 240.5 | 355.8 | 334.1 |
| 7.9 to 10.5 | 8.4 | 58.2 | 150.1 | 251.3 | 367.0 | 251.3 |
| 10.5 to 13.1 | 4.6 | 49.2 | 119.2 | 200.7 | 289.5 | 166.3 |
| 13.1 to 15.7 | 4.3 | 43.5 | 105.5 | 172.5 | 248.8 | 126.7 |
| 15.7 to 18.3 | 3.0 | 26.0 | 61.3 | 99.7 | 157.6 | 70.8 |
| 18.3 to 21.0 | 1.7 | 10.9 | 25.7 | 46.3 | 66.7 | 28.6 |
| 21.0 to 23.6 | 1.7 | 13.1 | 33.7 | 55.3 | 81.9 | 33.0 |
| 23.6 to 26.2 | 2.4 | 14.2 | 35.3 | 60.4 | 85.5 | 33.7 |
| 26.2 to 28.8 | 1.5 | 7.6 | 20.3 | 31.8 | 49.7 | 18.6 |
| 28.8 to 31.4 | 1.2 | 6.6 | 17.1 | 27.9 | 43.4 | 16.1 |
| 31.4 to 34.1 | 0.5 | 3.9 | 11.1 | 17.8 | 27.7 | 9.4 |
| 34.1 to 36.7 | 1.0 | 7.7 | 20.8 | 35.2 | 47.1 | 15.7 |
| 36.7 to 39.3 | 3.1 | 18.5 | 52.4 | 85.8 | 119.8 | 35.5 |
| 39.3 to 41.9 | 1.6 | 6.9 | 18.3 | 30.1 | 40.7 | 12.5 |
| 41.9 to 44.5 | 0.6 | 3.3 | 8.9 | 14.9 | 20.6 | 6.7 |
| 44.5 to 47.2 | 0.6 | 3.3 | 8.3 | 14.8 | 19.9 | 6.2 |
| 47.2 to 49.8 | 1.5 | 7.2 | 21.0 | 34.5 | 48.3 | 12.9 |
| 49.8 to 52.4 | 0.7 | 2.8 | 8.1 | 14.5 | 20.2 | 5.8 |
| 52.4 to 55.0 | 0.2 | 0.9 | 2.2 | 4.4 | 5.4 | 1.7 |
| 55.0 to 57.6 | 0.8 | 4.3 | 16.7 | 23.5 | 35.0 | 9.2 |
| 57.6 to 60.3 | 0.4 | 2.3 | 11.1 | 15.3 | 22.7 | 5.7 |
| 60.3 to 62.9 | 0.9 | 4.2 | 20.4 | 27.9 | 42.6 | 10.0 |
| 65.5 to 68.1 | 0.0 | 0.0 | 0.0 | 0.0 | 0.0 | 0.0 |
| 68.1 to 70.7 | 0.8 | 3.1 | 13.6 | 20.6 | 31.8 | 6.9 |
| 70.7 to 73.4 | 0.2 | 1.6 | 10.1 | 11.8 | 19.2 | 4.8 |
| 73.4 to 76.0 | 0.2 | 0.7 | 5.5 | 5.6 | 11.3 | 2.5 |
| 76.0 to 78.6 | 0.5 | 2.2 | 9.9 | 14.1 | 21.2 | 5.5 |
| 78.6 to 81.2 | 0.2 | 0.7 | 3.4 | 4.1 | 6.3 | 1.7 |
| 91.7 to 94.3 | 1.2 | 2.8 | 10.1 | 17.3 | 22.3 | 6.2 |
| 99.5 to 102.2 | 0.8 | 2.2 | 8.0 | 13.6 | 18.4 | 4.9 |
| 102.2 to 104.8 | 0.2 | 0.5 | 2.3 | 3.3 | 4.3 | 1.2 |
| 117.9 to 120.5 | 0.2 | 1.8 | 3.7 | 7.0 | 10.6 | 2.8 |
| 120.5 to 123.1 | 0.2 | 2.4 | 3.5 | 9.1 | 11.4 | 3.2 |
| 123.1 to 125.7 | 0.0 | 0.5 | 0.8 | 1.4 | 2.1 | 0.6 |
| 125.7 to 128.4 | 0.1 | 1.1 | 2.2 | 3.8 | 6.2 | 1.4 |
| 128.4 to 131.0 | 0.5 | 5.4 | 7.5 | 20.3 | 23.3 | 6.9 |
| 131.0 to 133.6 | 0.5 | 5.9 | 8.0 | 20.1 | 26.6 | 7.4 |
| 133.6 to 136.2 | 0.3 | 3.5 | 4.8 | 12.5 | 17.4 | 4.6 |
| 136.2 to 138.8 | 0.2 | 2.5 | 3.3 | 8.4 | 10.8 | 3.2 |
| 138.8 to 141.5 | 0.0 | 0.6 | 1.0 | 2.2 | 2.8 | 0.9 |
| 141.5 to 144.1 | 0.2 | 2.0 | 3.0 | 7.4 | 10.7 | 3.0 |
| 144.1 to 146.7 | 0.1 | 1.3 | 1.7 | 4.3 | 5.8 | 1.7 |
| 146.7 to 149.3 | 0.0 | 0.5 | 0.6 | 1.5 | 2.1 | 0.6 |
| 149.3 to 151.9 | 0.0 | 0.3 | 0.5 | 1.3 | 1.7 | 0.5 |
| 151.9 to 154.6 | 0.0 | 0.0 | 0.1 | 0.0 | 0.4 | 0.1 |

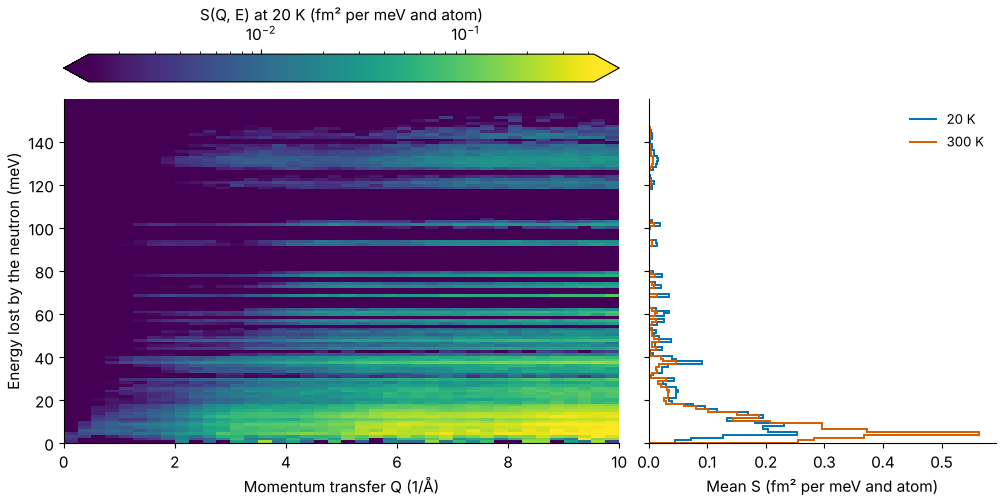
The coherent one-phonon scattering by a powder of S5 at 20 K (left, on a logarithmic scale), and its mean over Q from 2 to 10 1/Å at two temperatures (right). The speckle comes from sampling 100 vectors in each shell of Q.

These are the peaks of the mean spectrum at 20 K. A peak is a bin, 1.31 meV wide, that stands over three combined standard errors above the dip between it and any higher one. The search starts after the first bin that lies wholly above 0.1 THz, and at most the ten highest are listed.

| Energy (meV) | THz | S (fm² per meV and atom) | Standard error of S over ten batches of directions |
| --- | --- | --- | --- |
| 4.6 | 1.11 | 0.2530 | ±0.0036 |
| 8.5 | 2.06 | 0.2318 | ±0.0051 |
| 12.4 | 3.01 | 0.1959 | ±0.0021 |
| 24.2 | 5.86 | 0.0509 | ±0.0013 |
| 29.5 | 7.13 | 0.0426 | ±0.0012 |
| 37.3 | 9.03 | 0.0912 | ±0.0012 |
| 47.8 | 11.56 | 0.0381 | ±0.0009 |
| 57.0 | 13.78 | 0.0261 | ±0.0005 |
| 60.9 | 14.73 | 0.0347 | ±0.0011 |
| 68.8 | 16.63 | 0.0346 | ±0.0008 |

### Limits

As a test, six supercells were drawn from the harmonic phonons' own distribution of displacements, with zero-point motion. This is the rms force that the harmonic constants miss in them, as a share of the whole, at the first of 100, 300 and 600 K where it passes 40%. The test's supercell is smaller than the phonons', and has harmonic constants of its own. A large share need not shift an element's mean frequency much.

| T (K) | All atoms of S5 | B | O | F | Sn |
| --- | --- | --- | --- | --- | --- |
| 300 | 31% | 24% | 29% | 36% | 42% |
| 600 | 45% | 32% | 41% | 53% | 50% |

The bars cover the sampling alone. Incoherent scattering, absorption, scattering by several phonons and the modes' widths are left out, as is which Q and E an instrument can reach. With the force constants interpolated between the supercell's own wave vectors, S5 has imaginary modes down to 0.18i THz, which are left out of any sum that meets them. At q = (−1/16, −1/16, −1/16) in the conventional cell's reciprocal axes, interpolation gives 0.18i THz, and a supercell that holds that wave vector gives 0.27 THz. So that mode is an artefact of the interpolation. In S5 45% of the rms force at 600 K isn't harmonic, so its values at that temperature and above are rough. For Sn in S5 42% of the rms force isn't harmonic at 300 K, so that element's motion is rough from there. No separate long-range electric term is added to the phonons, so the splitting of longitudinal from transverse optical modes is missing at Γ and rough near it. Neutrons are strongly absorbed by natural B, and that absorption is left out.

## Powder patterns and thermal motion of polymorph S5

DFT here is VASP in r²SCAN+rVV10.

The phonons here are calculated in the learned interatomic potential that was used for the structure search.

A powder pattern is how a laboratory would recognise the phase. The lines' places follow from the cell by Bragg's law, λ = 2d sin θ, and their strengths from the structure factor F = Σ f·exp(−2π² g·U·g)·exp(2πi g·r), summed over the atoms. Here g is the reciprocal vector of length 1/d, r an atom's place, U its tensor of mean square displacements, and f its scattering strength. For X-rays f starts at the atomic number and falls with sin θ/λ, and for neutrons it's a fixed length, which doesn't grow with the atomic number. Both come from standard tables for neutral, natural atoms. The wavelength is set to λ = 1.5406 Å (copper Kα₁) throughout.

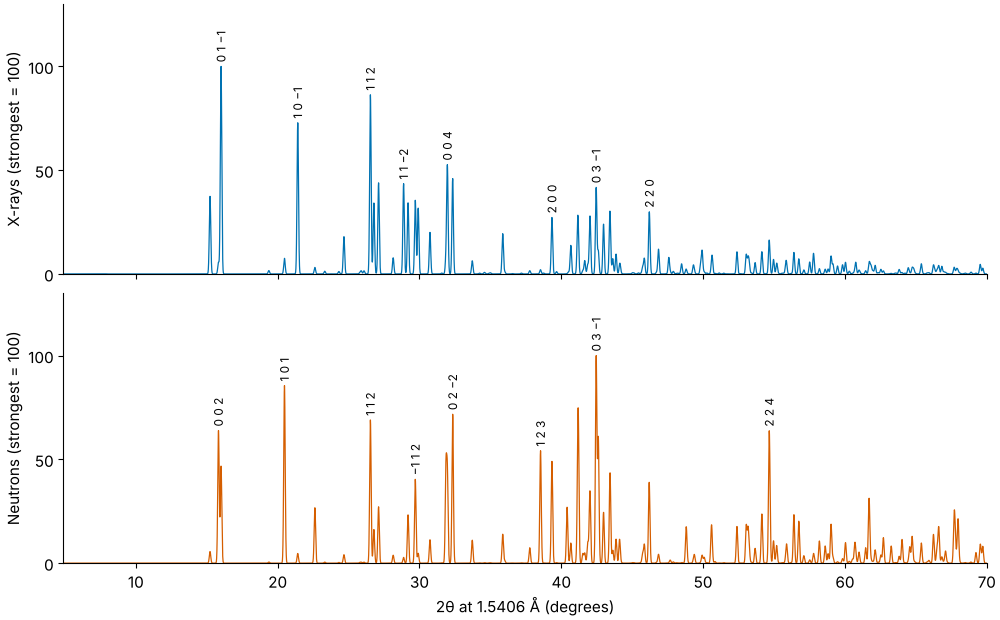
The calculated powder pattern of S5, for X-rays (top) and neutrons (bottom). Lines are given a full width of 0.12°, and some strong peaks are labelled, in the conventional cell of S5, by the reflection that adds the most at their top.

### Polymorph S5

DFT's static cell, in P1, has a = 4.543, b = 6.522 and c = 11.141 Å, with α = 86.9°, β = 86.7° and γ = 85.0°. The thermal strain comes from the learned potential's phonons in twelve strained cells. To first order it is the elastic compliance times Σ E·γ/V, where E is a mode's energy with its zero-point part, γ its Grüneisen tensor and V the volume. At 300 K that gives 1.42%, 1.40% and 0.85% along a, b and c. The cell then has a = 4.607, b = 6.613 and c = 11.235 Å, with α = 86.4°, β = 86.1° and γ = 84.6°, which is 3.5% larger in volume. The fractional coordinates are left as DFT's.

#### Thermal motion

An atom of mass m has U = Σ E·e·e*/(m·ω²), averaged over the mesh's wave vectors and summed over the branches, where E is a mode's energy with its zero-point part and e the atom's part of its eigenvector. These come from the learned potential's harmonic phonons, on a mesh of 12×10×6. A finite mesh misses a little of the longest waves' motion. At 300 K the distinct sites have the following, in Å², with B = 8π²U for the mean.

| Element and Wyckoff letter | x | y | z | Least U | Middle | Greatest | Mean U | B |
| --- | --- | --- | --- | --- | --- | --- | --- | --- |
| B a | 0.4755 | 0.3574 | 0.3655 | 0.0121 | 0.0135 | 0.0238 | 0.0165 | 1.30 |
| B a | 0.7644 | 0.2194 | 0.1763 | 0.0114 | 0.0147 | 0.0262 | 0.0174 | 1.38 |
| B a | 0.9693 | 0.8597 | 0.8654 | 0.0110 | 0.0133 | 0.0203 | 0.0149 | 1.18 |
| B a | 0.2583 | 0.7216 | 0.6762 | 0.0117 | 0.0150 | 0.0295 | 0.0187 | 1.48 |
| O a | 0.5817 | 0.3754 | 0.2412 | 0.0113 | 0.0140 | 0.0322 | 0.0192 | 1.51 |
| O a | 0.0759 | 0.8781 | 0.7415 | 0.0116 | 0.0142 | 0.0332 | 0.0196 | 1.55 |
| F a | 0.4243 | 0.7893 | 0.2982 | 0.0162 | 0.0172 | 0.0215 | 0.0183 | 1.45 |
| F a | 0.9506 | 0.7028 | 0.1972 | 0.0169 | 0.0187 | 0.0237 | 0.0198 | 1.56 |
| F a | 0.1729 | 0.4431 | 0.3742 | 0.0137 | 0.0187 | 0.0337 | 0.0220 | 1.74 |
| F a | 0.5929 | 0.0800 | 0.1250 | 0.0176 | 0.0287 | 0.0381 | 0.0281 | 2.22 |
| F a | 0.9703 | 0.1079 | 0.2499 | 0.0153 | 0.0283 | 0.0333 | 0.0256 | 2.02 |
| F a | 0.6299 | 0.4723 | 0.4411 | 0.0195 | 0.0254 | 0.0369 | 0.0273 | 2.15 |
| F a | 0.4828 | 0.1547 | 0.4113 | 0.0118 | 0.0244 | 0.0555 | 0.0305 | 2.41 |
| F a | 0.9161 | 0.3260 | 0.0811 | 0.0140 | 0.0213 | 0.0527 | 0.0293 | 2.32 |
| F a | 0.9463 | 0.2930 | 0.8009 | 0.0152 | 0.0179 | 0.0222 | 0.0184 | 1.46 |
| F a | 0.4558 | 0.2013 | 0.6987 | 0.0175 | 0.0205 | 0.0229 | 0.0203 | 1.60 |
| F a | 0.6711 | 0.9424 | 0.8765 | 0.0141 | 0.0224 | 0.0317 | 0.0227 | 1.79 |
| F a | 0.0835 | 0.5840 | 0.6240 | 0.0177 | 0.0278 | 0.0436 | 0.0297 | 2.35 |
| F a | 0.4589 | 0.6071 | 0.7502 | 0.0168 | 0.0290 | 0.0347 | 0.0269 | 2.12 |
| F a | 0.1297 | 0.9762 | 0.9410 | 0.0184 | 0.0191 | 0.0249 | 0.0208 | 1.64 |
| F a | 0.9860 | 0.6572 | 0.9130 | 0.0111 | 0.0236 | 0.0387 | 0.0244 | 1.93 |
| F a | 0.4104 | 0.8267 | 0.5813 | 0.0145 | 0.0228 | 0.0592 | 0.0321 | 2.54 |
| Sn a | 0.9621 | 0.7857 | 0.3818 | 0.0134 | 0.0192 | 0.0251 | 0.0193 | 1.52 |
| Sn a | 0.5247 | 0.6690 | 0.1238 | 0.0124 | 0.0173 | 0.0200 | 0.0166 | 1.31 |
| Sn a | 0.3924 | 0.2850 | 0.8848 | 0.0145 | 0.0195 | 0.0230 | 0.0190 | 1.50 |
| Sn a | 0.0145 | 0.1742 | 0.6255 | 0.0126 | 0.0174 | 0.0245 | 0.0182 | 1.44 |

| T (K) | Mean U of B | Mean U of O | Mean U of F | Mean U of Sn |
| --- | --- | --- | --- | --- |
| 0 | 0.0034 | 0.0038 | 0.0050 | 0.0020 |
| 100 | 0.0069 | 0.0077 | 0.0097 | 0.0064 |
| 200 | 0.0118 | 0.0134 | 0.0170 | 0.0123 |
| 300 | 0.0169 | 0.0194 | 0.0248 | 0.0182 |
| 400 | 0.0220 | 0.0255 | 0.0327 | 0.0243 |
| 600 | 0.0324 | 0.0377 | 0.0486 | 0.0363 |
| 900 | 0.0482 | 0.0563 | 0.0726 | 0.0544 |

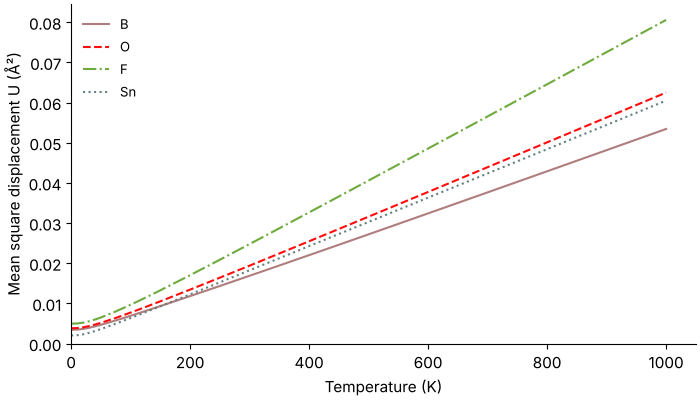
The harmonic mean square displacement along one direction in S5, averaged over directions and over each element's atoms. What remains at 0 K is zero-point motion.

#### The strongest X-ray line, worked through

For 0 1 −1, d = 5.5322 Å, so 2θ = 16.01° and sin θ/λ = 0.0904 per Å. Each element's sum is over its atoms in the calculated cell of 26, and holds their phases and thermal factors.

| Element | f (electrons) | Sum, real part | Imaginary part |
| --- | --- | --- | --- |
| B | 4.20 | 3.891 | 0.458 |
| O | 7.37 | 1.309 | 1.492 |
| F | 8.42 | 2.893 | −0.799 |
| Sn | 46.92 | −3.506 | 0.562 |

Adding f times each sum gives |F| = 118.7 electrons. The line's strength is |F|² times the number of equivalent reflections, 2, times the Lorentz and polarisation factor (1 + cos²2θ)/(sin²θ·cos θ) = 100.2. Neutrons have the same form without the factor 1 + cos²2θ.

#### Lines

From 2θ = 3.1° to 70°, 145 distinct reflections reach 1% of the strongest for X-rays or for neutrons. Reflections that overlap are listed apart.

| h k l | d (Å) | 2θ (°) | Equivalents | X-ray F (electrons) | X-ray strength (strongest = 100) | Neutron F (fm) | Neutron strength (strongest = 100) |
| --- | --- | --- | --- | --- | --- | --- | --- |
| 0 1 1 | 5.8126 | 15.23 | 2 | 69.0 | 37.4 | 8.2 | 5.6 |
| 0 0 2 | 5.5952 | 15.83 | 2 | 27.5 | 5.5 | 28.8 | 64.4 |
| 0 1 −1 | 5.5322 | 16.01 | 2 | 118.7 | 100.0 | 24.9 | 47.1 |
| 1 0 0 | 4.5771 | 19.38 | 2 | 18.5 | 1.6 | 3.3 | 0.6 |
| 1 0 1 | 4.3333 | 20.48 | 2 | 41.9 | 7.5 | 42.9 | 86.4 |
| 1 0 −1 | 4.1458 | 21.42 | 2 | 136.6 | 72.8 | 10.4 | 4.7 |
| 1 1 0 | 3.9272 | 22.62 | 2 | 30.0 | 3.1 | 26.4 | 27.0 |
| 1 1 1 | 3.8118 | 23.32 | 2 | 20.0 | 1.3 | 3.8 | 0.5 |
| 1 0 2 | 3.6576 | 24.32 | 2 | 19.9 | 1.2 | 3.2 | 0.3 |
| 1 1 −1 | 3.6078 | 24.66 | 2 | 19.4 | 1.1 | 2.9 | 0.3 |
| 1 −1 0 | 3.6054 | 24.67 | 2 | 76.4 | 16.9 | 10.8 | 3.9 |
| 1 0 −2 | 3.4380 | 25.89 | 2 | 23.3 | 1.4 | 3.7 | 0.4 |
| −1 1 1 | 3.4132 | 26.09 | 2 | 24.2 | 1.5 | 4.0 | 0.5 |
| 1 1 2 | 3.3562 | 26.54 | 2 | 186.3 | 86.3 | 49.4 | 69.7 |
| 0 1 3 | 3.3259 | 26.78 | 2 | 118.3 | 34.2 | 24.2 | 16.3 |
| 0 2 0 | 3.2862 | 27.11 | 2 | 135.9 | 43.9 | 31.6 | 27.4 |
| 0 1 −3 | 3.1680 | 28.14 | 2 | 59.5 | 7.8 | 12.3 | 3.8 |
| 1 1 −2 | 3.0892 | 28.88 | 2 | 144.7 | 43.5 | 10.7 | 2.8 |
| 1 −1 2 | 3.0568 | 29.19 | 2 | 129.9 | 34.3 | 31.4 | 23.5 |
| −1 1 2 | 3.0053 | 29.70 | 2 | 134.7 | 35.5 | 42.1 | 40.8 |
| 1 0 3 | 2.9852 | 29.91 | 2 | 128.2 | 31.7 | 14.5 | 4.8 |
| 0 2 2 | 2.9063 | 30.74 | 2 | 104.9 | 20.0 | 23.0 | 11.4 |
| 1 0 −3 | 2.8061 | 31.86 | 2 | 63.8 | 6.9 | 47.0 | 44.5 |
| 0 0 4 | 2.7976 | 31.96 | 2 | 175.3 | 51.3 | 45.6 | 41.7 |
| 1 2 1 | 2.7662 | 32.34 | 2 | 104.2 | 17.7 | 25.2 | 12.5 |
| 0 2 −2 | 2.7661 | 32.34 | 2 | 131.7 | 28.3 | 55.3 | 60.0 |
| 1 2 −1 | 2.6559 | 33.72 | 2 | 65.2 | 6.3 | 24.8 | 11.2 |
| −1 2 1 | 2.5016 | 35.87 | 2 | 122.1 | 19.4 | 29.4 | 14.1 |
| 1 −2 1 | 2.4920 | 36.01 | 2 | 27.6 | 1.0 | 8.5 | 1.2 |
| 1 1 4 | 2.3796 | 37.78 | 2 | 36.9 | 1.6 | 22.5 | 7.5 |
| 1 2 3 | 2.3345 | 38.53 | 2 | 41.0 | 1.9 | 62.0 | 54.7 |
| 2 0 0 | 2.2885 | 39.34 | 2 | 160.1 | 27.2 | 60.1 | 49.5 |
| 2 0 1 | 2.2704 | 39.67 | 2 | 32.7 | 1.1 | 4.5 | 0.3 |
| 1 −1 4 | 2.2305 | 40.41 | 2 | 10.6 | 0.1 | 45.6 | 27.2 |
| 2 1 1 | 2.2167 | 40.67 | 2 | 116.1 | 13.3 | 27.4 | 9.7 |
| 0 2 4 | 2.1923 | 41.14 | 2 | 115.8 | 12.9 | 35.8 | 16.2 |
| −1 1 4 | 2.1906 | 41.18 | 2 | 117.2 | 13.2 | 33.3 | 14.0 |
| 1 1 −4 | 2.1894 | 41.20 | 2 | 70.5 | 4.8 | 64.4 | 52.3 |
| 0 3 1 | 2.1733 | 41.52 | 2 | 41.3 | 1.6 | 19.2 | 4.6 |
| 2 0 2 | 2.1666 | 41.65 | 2 | 82.7 | 6.4 | 19.8 | 4.8 |
| 0 1 5 | 2.1562 | 41.86 | 2 | 69.5 | 4.5 | 28.2 | 9.8 |
| 2 1 −1 | 2.1494 | 42.00 | 2 | 95.4 | 8.3 | 36.9 | 16.6 |
| 1 2 −3 | 2.1480 | 42.03 | 2 | 149.7 | 20.5 | 40.5 | 20.0 |
| 0 3 −1 | 2.1274 | 42.46 | 2 | 213.9 | 40.9 | 91.4 | 100.0 |
| −1 2 3 | 2.1202 | 42.61 | 2 | 110.9 | 10.9 | 71.2 | 60.3 |
| 1 −2 3 | 2.1029 | 42.98 | 2 | 163.6 | 23.3 | 45.8 | 24.6 |
| 0 1 −5 | 2.0830 | 43.41 | 2 | 113.1 | 10.9 | 14.9 | 2.6 |
| 2 −1 1 | 2.0817 | 43.44 | 2 | 155.0 | 20.4 | 60.2 | 41.7 |
| 0 2 −4 | 2.0731 | 43.62 | 2 | 81.5 | 5.6 | 13.3 | 2.0 |
| 2 0 −2 | 2.0729 | 43.63 | 2 | 45.7 | 1.8 | 19.3 | 4.2 |
| 1 0 5 | 2.0626 | 43.86 | 2 | 107.1 | 9.5 | 32.1 | 11.7 |
| −2 1 1 | 2.0518 | 44.10 | 2 | 50.4 | 2.1 | 30.6 | 10.5 |
| 1 3 0 | 2.0500 | 44.14 | 2 | 65.0 | 3.5 | 11.6 | 1.5 |
| 2 1 3 | 1.9824 | 45.73 | 2 | 65.3 | 3.2 | 20.5 | 4.4 |
| 1 3 2 | 1.9774 | 45.85 | 2 | 99.3 | 7.4 | 29.4 | 9.0 |
| 2 2 0 | 1.9636 | 46.19 | 2 | 168.5 | 21.0 | 60.1 | 37.3 |
| 1 0 −5 | 1.9623 | 46.23 | 2 | 114.5 | 9.7 | 15.3 | 2.4 |
| 0 3 3 | 1.9375 | 46.85 | 2 | 128.9 | 11.9 | 20.7 | 4.3 |
| 1 −3 0 | 1.9096 | 47.58 | 2 | 106.4 | 7.8 | 3.9 | 0.1 |
| 2 2 2 | 1.9059 | 47.68 | 2 | 21.2 | 0.3 | 11.4 | 1.3 |
| 1 3 −2 | 1.8763 | 48.48 | 2 | 83.4 | 4.6 | 3.5 | 0.1 |
| 0 0 6 | 1.8651 | 48.79 | 2 | 51.7 | 1.7 | 30.9 | 9.0 |
| 2 −1 3 | 1.8638 | 48.82 | 2 | 33.1 | 0.7 | 32.4 | 9.8 |
| 2 1 −3 | 1.8466 | 49.31 | 2 | 78.4 | 3.9 | 10.7 | 1.1 |
| 0 3 −3 | 1.8441 | 49.38 | 2 | 42.2 | 1.1 | 20.4 | 3.8 |
| 2 0 4 | 1.8288 | 49.82 | 2 | 84.3 | 4.4 | 5.7 | 0.3 |
| 1 2 5 | 1.8252 | 49.93 | 2 | 132.6 | 10.9 | 20.6 | 3.8 |
| −1 3 2 | 1.8201 | 50.08 | 2 | 39.2 | 0.9 | 17.6 | 2.8 |
| 2 2 −2 | 1.8039 | 50.56 | 2 | 7.3 | 0.0 | 16.8 | 2.5 |
| 2 −2 0 | 1.8027 | 50.59 | 2 | 59.2 | 2.1 | 40.8 | 14.8 |
| −2 1 3 | 1.8013 | 50.64 | 2 | 110.6 | 7.3 | 16.7 | 2.5 |
| 1 1 6 | 1.7452 | 52.38 | 2 | 138.5 | 10.7 | 46.2 | 17.8 |
| 2 −2 2 | 1.7253 | 53.04 | 2 | 129.9 | 9.1 | 46.8 | 17.9 |
| 1 3 4 | 1.7216 | 53.16 | 2 | 113.0 | 6.9 | 43.5 | 15.4 |
| 2 0 −4 | 1.7190 | 53.24 | 2 | 96.2 | 5.0 | 28.1 | 6.4 |
| −2 2 2 | 1.7066 | 53.66 | 2 | 102.0 | 5.5 | 29.9 | 7.2 |
| −1 2 5 | 1.6927 | 54.14 | 2 | 143.7 | 10.7 | 54.9 | 23.9 |
| 2 2 4 | 1.6781 | 54.65 | 2 | 157.9 | 12.6 | 72.0 | 40.5 |
| 1 −2 5 | 1.6780 | 54.65 | 2 | 29.7 | 0.4 | 25.9 | 5.2 |
| 1 2 −5 | 1.6770 | 54.69 | 2 | 79.2 | 3.2 | 53.3 | 22.2 |
| 1 −1 6 | 1.6693 | 54.96 | 2 | 118.5 | 7.0 | 37.5 | 10.9 |
| 2 3 1 | 1.6633 | 55.18 | 2 | 40.6 | 0.8 | 28.4 | 6.2 |
| 0 2 6 | 1.6629 | 55.19 | 2 | 94.5 | 4.4 | 17.9 | 2.5 |
| 2 1 5 | 1.6455 | 55.82 | 2 | 86.4 | 3.6 | 14.2 | 1.5 |
| −1 1 6 | 1.6441 | 55.88 | 2 | 89.9 | 3.9 | 29.9 | 6.7 |
| 0 4 0 | 1.6431 | 55.91 | 2 | 12.1 | 0.1 | 17.3 | 2.3 |
| 1 1 −6 | 1.6301 | 56.40 | 2 | 146.9 | 10.1 | 56.2 | 23.5 |
| 2 3 −1 | 1.6211 | 56.74 | 2 | 125.5 | 7.3 | 52.7 | 20.4 |
| 0 3 5 | 1.6118 | 57.10 | 2 | 58.0 | 1.5 | 21.8 | 3.5 |
| 0 4 2 | 1.6012 | 57.51 | 2 | 113.1 | 5.8 | 14.9 | 1.6 |
| 1 4 1 | 1.5945 | 57.78 | 2 | 105.9 | 5.0 | 23.7 | 4.0 |
| −1 3 4 | 1.5944 | 57.78 | 2 | 98.4 | 4.3 | 1.3 | 0.0 |
| 1 3 −4 | 1.5931 | 57.83 | 2 | 48.1 | 1.0 | 12.5 | 1.1 |
| 0 2 −6 | 1.5840 | 58.19 | 2 | 76.3 | 2.6 | 39.0 | 10.8 |
| 0 1 7 | 1.5739 | 58.60 | 2 | 73.1 | 2.3 | 34.5 | 8.3 |
| 2 3 3 | 1.5689 | 58.81 | 2 | 74.7 | 2.4 | 25.7 | 4.6 |
| 2 −1 5 | 1.5639 | 59.02 | 2 | 141.1 | 8.4 | 52.1 | 18.8 |
| 1 4 −1 | 1.5607 | 59.15 | 2 | 35.7 | 0.5 | 13.7 | 1.3 |
| 1 −3 4 | 1.5606 | 59.15 | 2 | 98.4 | 4.1 | 14.4 | 1.4 |
| 0 4 −2 | 1.5529 | 59.47 | 2 | 92.2 | 3.5 | 8.9 | 0.5 |
| 2 2 −4 | 1.5446 | 59.83 | 2 | 101.4 | 4.2 | 17.3 | 2.0 |
| 1 0 7 | 1.5398 | 60.04 | 2 | 117.3 | 5.6 | 38.5 | 10.0 |
| 0 1 −7 | 1.5335 | 60.30 | 2 | 57.2 | 1.3 | 11.5 | 0.9 |
| 2 −2 4 | 1.5284 | 60.53 | 2 | 27.2 | 0.3 | 16.7 | 1.9 |
| 3 0 1 | 1.5246 | 60.69 | 2 | 34.7 | 0.5 | 35.2 | 8.2 |
| 0 3 −5 | 1.5231 | 60.76 | 2 | 116.5 | 5.4 | 22.6 | 3.4 |
| 2 1 −5 | 1.5180 | 60.99 | 2 | 52.7 | 1.1 | 26.4 | 4.6 |
| 1 4 3 | 1.5076 | 61.45 | 2 | 63.5 | 1.6 | 33.9 | 7.5 |
| −2 1 5 | 1.5029 | 61.67 | 2 | 23.0 | 0.2 | 29.6 | 5.7 |
| −2 2 4 | 1.5027 | 61.68 | 2 | 27.3 | 0.3 | 25.2 | 4.1 |
| 2 −3 1 | 1.5021 | 61.71 | 2 | 102.0 | 4.0 | 57.3 | 21.2 |
| −2 3 1 | 1.5010 | 61.75 | 2 | 70.8 | 1.9 | 22.3 | 3.2 |
| 3 0 −1 | 1.4991 | 61.84 | 2 | 97.6 | 3.6 | 15.0 | 1.5 |
| −1 4 1 | 1.4964 | 61.97 | 2 | 52.4 | 1.0 | 8.1 | 0.4 |
| 3 1 2 | 1.4929 | 62.13 | 2 | 96.1 | 3.5 | 29.4 | 5.6 |
| 1 −4 1 | 1.4841 | 62.53 | 2 | 76.9 | 2.2 | 24.9 | 3.9 |
| 1 0 −7 | 1.4804 | 62.71 | 2 | 63.0 | 1.5 | 44.3 | 12.4 |
| 2 3 −3 | 1.4688 | 63.26 | 2 | 23.2 | 0.2 | 36.4 | 8.3 |
| 3 −1 0 | 1.4573 | 63.82 | 2 | 77.8 | 2.2 | 23.3 | 3.3 |
| 0 4 4 | 1.4532 | 64.02 | 2 | 34.3 | 0.4 | 42.9 | 11.3 |
| 3 0 3 | 1.4444 | 64.46 | 2 | 86.4 | 2.6 | 9.8 | 0.6 |
| 1 2 7 | 1.4422 | 64.57 | 2 | 37.7 | 0.5 | 35.9 | 7.8 |
| 1 3 6 | 1.4389 | 64.73 | 2 | 82.9 | 2.4 | 45.8 | 12.7 |
| 3 1 −2 | 1.4368 | 64.84 | 2 | 69.5 | 1.7 | 5.4 | 0.2 |
| 1 4 −3 | 1.4261 | 65.39 | 2 | 114.5 | 4.4 | 39.3 | 9.2 |
| 2 2 6 | 1.4159 | 65.92 | 2 | 31.1 | 0.3 | 13.7 | 1.1 |
| −1 4 3 | 1.4098 | 66.24 | 2 | 111.0 | 4.1 | 48.7 | 13.9 |
| 3 2 −1 | 1.4081 | 66.33 | 2 | 72.1 | 1.7 | 10.0 | 0.6 |
| 2 −3 3 | 1.4051 | 66.49 | 2 | 78.7 | 2.0 | 34.5 | 6.9 |
| 2 0 −6 | 1.4031 | 66.60 | 2 | 84.5 | 2.3 | 43.6 | 11.0 |
| −2 3 3 | 1.4025 | 66.63 | 2 | 74.7 | 1.8 | 34.6 | 7.0 |
| 0 0 8 | 1.3988 | 66.83 | 2 | 106.1 | 3.6 | 23.0 | 3.1 |
| −3 1 2 | 1.3941 | 67.08 | 2 | 43.7 | 0.6 | 28.0 | 4.5 |
| 2 3 5 | 1.3935 | 67.11 | 2 | 24.0 | 0.2 | 16.6 | 1.6 |
| 2 4 2 | 1.3831 | 67.69 | 2 | 90.7 | 2.6 | 38.4 | 8.4 |
| 0 4 −4 | 1.3830 | 67.69 | 2 | 26.9 | 0.2 | 40.7 | 9.4 |
| 3 0 −3 | 1.3819 | 67.75 | 2 | 50.8 | 0.8 | 48.5 | 13.4 |
| 1 −4 3 | 1.3798 | 67.87 | 2 | 75.6 | 1.8 | 24.3 | 3.3 |
| 3 2 3 | 1.3783 | 67.96 | 2 | 66.7 | 1.4 | 21.6 | 2.6 |
| 3 1 4 | 1.3779 | 67.98 | 2 | 26.8 | 0.2 | 57.4 | 18.6 |
| 1 1 8 | 1.3559 | 69.24 | 2 | 36.4 | 0.4 | 30.6 | 5.2 |
| 1 −2 7 | 1.3508 | 69.53 | 2 | 112.1 | 3.7 | 25.4 | 3.5 |
| 2 1 7 | 1.3508 | 69.54 | 2 | 47.4 | 0.7 | 27.6 | 4.2 |
| −1 3 6 | 1.3499 | 69.59 | 2 | 24.4 | 0.2 | 20.5 | 2.3 |
| 1 4 5 | 1.3478 | 69.71 | 2 | 96.0 | 2.7 | 38.4 | 8.0 |

### Limits

As a test, six supercells were drawn from the harmonic phonons' own distribution of displacements, with zero-point motion. This is the rms force that the harmonic constants miss in them, as a share of the whole, at the first of 100, 300 and 600 K where it passes 40%. The test's supercell is smaller than the phonons', and has harmonic constants of its own. A large share need not shift an element's mean frequency much.

| T (K) | All atoms of S5 | B | O | F | Sn |
| --- | --- | --- | --- | --- | --- |
| 300 | 31% | 24% | 29% | 36% | 42% |
| 600 | 45% | 32% | 41% | 53% | 50% |

Texture, absorption, anomalous scattering and diffuse scattering are left out. Neutrons are strongly absorbed by natural B, and that absorption is left out. With the force constants interpolated between the supercell's own wave vectors, S5 has imaginary modes down to 0.18i THz, which are left out of any sum that meets them. At q = (−1/16, −1/16, −1/16) in the conventional cell's reciprocal axes, interpolation gives 0.18i THz, and a supercell that holds that wave vector gives 0.27 THz. So that mode is an artefact of the interpolation. In S5 45% of the rms force at 600 K isn't harmonic, so its values at that temperature and above are rough. For Sn in S5 42% of the rms force isn't harmonic at 300 K, so that element's motion is rough from there. No separate long-range electric term is added to the phonons, so the splitting of longitudinal from transverse optical modes is missing at Γ and rough near it.

## Local structure and the atoms' vibrations of polymorph S5

The phonons here are calculated in the learned interatomic potential that was used for the structure search.

Total scattering and X-ray absorption fine structure see distances between atoms, blurred by vibration. Neighbours tend to move together, so the blur is less than their separate motions would give. For two atoms joined by the unit vector d, the mean square relative displacement is σ² = d·U₁·d + d·U₂·d − 2⟨(d·u₁)(d·u₂)⟩, where U is an atom's own mean square displacement and the last term is summed over all the phonons with their phases.

### Polymorph S5

The phonons are the learned potential's, from a supercell of 2496 atoms and a mesh of 12×10×6 wave vectors. Distances are those of its static structure, with no thermal expansion.

#### Near contacts

Each row is a set of contacts that symmetry makes equal, in the first shell of its two elements. Two elements are listed if their shortest distance is within 1.25 times the larger of their nearest-neighbour distances. A shell ends at the widest gap in their distances that begins within 1.35 times the shortest. σ² is in Å². The last column is the share of the two atoms' separate motion at 300 K that their moving together removes.

| Pair | Length (Å) | In the primitive cell | σ² at 20 K | σ² at 100 K | σ² at 200 K | σ² at 300 K | σ² at 450 K | σ² at 600 K | Correlation |
| --- | --- | --- | --- | --- | --- | --- | --- | --- | --- |
| B–O | 1.441 | 1 | 0.0025 | 0.0026 | 0.0026 | 0.0027 | 0.0030 | 0.0033 | 90% |
| B–O | 1.448 | 1 | 0.0026 | 0.0026 | 0.0027 | 0.0028 | 0.0030 | 0.0034 | 90% |
| B–O | 1.456 | 1 | 0.0026 | 0.0027 | 0.0027 | 0.0028 | 0.0031 | 0.0035 | 89% |
| B–O | 1.461 | 1 | 0.0027 | 0.0027 | 0.0028 | 0.0029 | 0.0032 | 0.0036 | 90% |
| B–F | 1.382 | 1 | 0.0023 | 0.0023 | 0.0023 | 0.0024 | 0.0026 | 0.0028 | 91% |
| B–F | 1.390 | 1 | 0.0024 | 0.0024 | 0.0024 | 0.0025 | 0.0027 | 0.0030 | 89% |
| B–F | 1.394 | 1 | 0.0024 | 0.0025 | 0.0025 | 0.0026 | 0.0029 | 0.0033 | 94% |
| B–F | 1.396 | 1 | 0.0025 | 0.0025 | 0.0025 | 0.0026 | 0.0029 | 0.0033 | 95% |
| B–F | 1.397 | 1 | 0.0025 | 0.0025 | 0.0025 | 0.0026 | 0.0028 | 0.0032 | 94% |
| B–F | 1.397 | 1 | 0.0025 | 0.0025 | 0.0025 | 0.0027 | 0.0029 | 0.0033 | 91% |
| B–F | 1.399 | 1 | 0.0025 | 0.0025 | 0.0026 | 0.0027 | 0.0030 | 0.0034 | 94% |
| B–F | 1.404 | 1 | 0.0025 | 0.0025 | 0.0026 | 0.0027 | 0.0029 | 0.0033 | 91% |
| B–F | 1.405 | 1 | 0.0025 | 0.0025 | 0.0026 | 0.0027 | 0.0029 | 0.0033 | 95% |
| B–F | 1.412 | 1 | 0.0025 | 0.0026 | 0.0026 | 0.0027 | 0.0030 | 0.0034 | 91% |
| B–F | 1.431 | 1 | 0.0028 | 0.0029 | 0.0030 | 0.0032 | 0.0037 | 0.0043 | 92% |
| B–F | 1.435 | 1 | 0.0028 | 0.0028 | 0.0029 | 0.0031 | 0.0035 | 0.0040 | 90% |
| Sn–O | 2.226 | 1 | 0.0030 | 0.0034 | 0.0046 | 0.0060 | 0.0084 | 0.0108 | 77% |
| Sn–O | 2.232 | 1 | 0.0030 | 0.0035 | 0.0048 | 0.0063 | 0.0088 | 0.0114 | 76% |
| Sn–F | 2.121 | 1 | 0.0030 | 0.0033 | 0.0040 | 0.0052 | 0.0071 | 0.0092 | 85% |
| Sn–F | 2.125 | 1 | 0.0030 | 0.0032 | 0.0040 | 0.0051 | 0.0069 | 0.0090 | 86% |
| Sn–F | 2.132 | 1 | 0.0031 | 0.0033 | 0.0040 | 0.0052 | 0.0071 | 0.0091 | 85% |
| Sn–F | 2.138 | 1 | 0.0030 | 0.0032 | 0.0040 | 0.0052 | 0.0071 | 0.0092 | 86% |
| Sn–F | 2.146 | 1 | 0.0033 | 0.0037 | 0.0048 | 0.0062 | 0.0087 | 0.0113 | 82% |
| Sn–F | 2.161 | 1 | 0.0033 | 0.0038 | 0.0050 | 0.0066 | 0.0092 | 0.0120 | 82% |
| Sn–F | 2.189 | 1 | 0.0037 | 0.0042 | 0.0058 | 0.0077 | 0.0109 | 0.0143 | 82% |
| Sn–F | 2.202 | 1 | 0.0039 | 0.0045 | 0.0063 | 0.0085 | 0.0120 | 0.0157 | 79% |
| Sn–F | 2.323 | 1 | 0.0042 | 0.0056 | 0.0088 | 0.0123 | 0.0178 | 0.0234 | 65% |
| Sn–F | 2.400 | 1 | 0.0054 | 0.0083 | 0.0141 | 0.0202 | 0.0297 | 0.0393 | 51% |
| Sn–F | 2.525 | 1 | 0.0058 | 0.0095 | 0.0164 | 0.0237 | 0.0350 | 0.0463 | 46% |
| Sn–F | 2.551 | 1 | 0.0056 | 0.0096 | 0.0168 | 0.0244 | 0.0360 | 0.0477 | 36% |
| Sn–F | 2.593 | 1 | 0.0069 | 0.0124 | 0.0221 | 0.0323 | 0.0478 | 0.0635 | 30% |

Where a shell is narrow, a measurement sees its thermal σ² and the static variance of its lengths added together. By kind, and split at any gap of over 0.2 Å, these are:

| Pair | Contacts in the primitive cell | Mean length (Å) | Static variance (Å²) | Thermal σ² at 20 K (Å²) | At 300 K | Range of lengths (Å) | Range of σ² at 300 K |
| --- | --- | --- | --- | --- | --- | --- | --- |
| B–O | 4 | 1.452 | 0.0001 | 0.0026 | 0.0028 | 1.441 to 1.461 | 0.0027 to 0.0029 |
| B–F | 12 | 1.403 | 0.0002 | 0.0025 | 0.0027 | 1.382 to 1.435 | 0.0024 to 0.0032 |
| Sn–O | 2 | 2.229 | 0.0000 | 0.0030 | 0.0062 | 2.226 to 2.232 | 0.0060 to 0.0063 |
| Sn–F | 13 | 2.277 | 0.0297 | 0.0042 | 0.0125 | 2.121 to 2.593 | 0.0051 to 0.0323 |

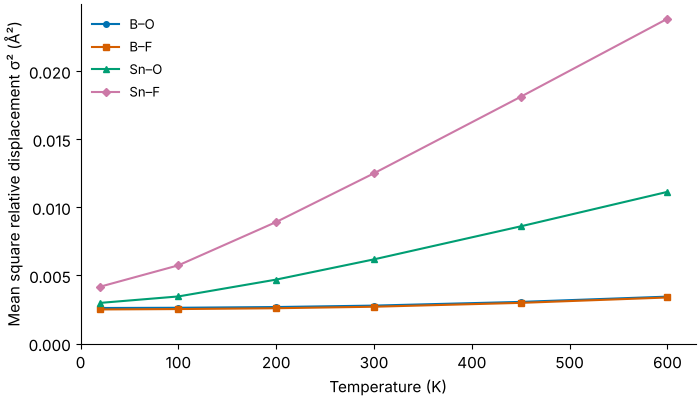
The mean σ² of each kind of near contact in S5. A stiff bond has a small value that rises slowly.

#### Pair distribution

Every pair within 13.5 Å adds a Gaussian of variance σ² at its distance. With ρᵢⱼ(r) the pairs of two elements per Å and per atom, each counted from both of its atoms, ρ the atoms per Å³ and w an element's weight, G(r) = Σ wᵢ·wⱼ·ρᵢⱼ(r)/(⟨w⟩²·r) − 4πr·ρ. Here ρ = 1/13.133. For X-rays w is taken as the atomic number, and for neutrons it is the natural element's scattering length in pymatgen's table. At 300 K, in 1/Å²:

| r (Å) | X-rays | neutrons |
| --- | --- | --- |
| 1.20 | −1.15 | −1.15 |
| 1.30 | −1.07 | −0.46 |
| 1.40 | −0.12 | 4.14 |
| 1.50 | −1.05 | 0.38 |
| 1.60 | −1.52 | −1.49 |
| 1.70 | −1.63 | −1.63 |
| 1.80 | −1.72 | −1.72 |
| 1.90 | −1.80 | −1.81 |
| 2.00 | −1.34 | −1.62 |
| 2.10 | 0.85 | −0.47 |
| 2.20 | 1.66 | 1.15 |
| 2.30 | 0.87 | 2.79 |
| 2.40 | −0.55 | 0.51 |
| 2.50 | −0.97 | −0.72 |
| 2.60 | −0.59 | −0.11 |
| 2.70 | −0.22 | 0.34 |
| 2.80 | −0.07 | 0.72 |
| 2.90 | −0.27 | 0.53 |
| 3.00 | −0.60 | −0.10 |
| 3.10 | −0.89 | −0.57 |
| 3.20 | −0.96 | −0.55 |
| 3.30 | −0.90 | −0.27 |
| 3.40 | −0.51 | −0.10 |
| 3.50 | 0.66 | 0.08 |
| 3.60 | 0.09 | 0.07 |
| 3.70 | 0.71 | −0.16 |
| 3.80 | 1.59 | −0.44 |
| 3.90 | 0.86 | −0.57 |
| 4.00 | 0.52 | −0.53 |
| 4.10 | 0.30 | −0.34 |
| 4.20 | −0.31 | −0.22 |
| 4.30 | −0.92 | −0.43 |
| 4.40 | −0.71 | −0.44 |
| 4.50 | 0.45 | 0.07 |
| 4.60 | 1.73 | 0.73 |
| 4.70 | 2.43 | 1.11 |
| 4.80 | 2.11 | 1.09 |
| 4.90 | 1.10 | 0.78 |
| 5.00 | 0.13 | 0.38 |
| 5.10 | −0.59 | 0.03 |
| 5.20 | −1.10 | −0.18 |
| 5.30 | −1.35 | −0.19 |
| 5.40 | −1.40 | −0.14 |
| 5.50 | −1.43 | −0.18 |
| 5.60 | −1.49 | −0.27 |
| 5.70 | −1.54 | −0.38 |
| 5.80 | −1.55 | −0.50 |
| 5.90 | −1.56 | −0.59 |
| 6.00 | −1.59 | −0.64 |
| 6.10 | −1.57 | −0.65 |
| 6.20 | −1.32 | −0.66 |
| 6.30 | −0.73 | −0.63 |
| 6.40 | 0.25 | −0.32 |
| 6.50 | 1.47 | 0.36 |
| 6.60 | 2.61 | 1.15 |
| 6.70 | 3.19 | 1.63 |
| 6.80 | 3.01 | 1.60 |
| 6.90 | 2.44 | 1.19 |
| 7.00 | 2.04 | 0.77 |
| 7.10 | 1.87 | 0.59 |
| 7.20 | 1.64 | 0.57 |
| 7.30 | 1.24 | 0.53 |
| 7.40 | 0.81 | 0.40 |
| 7.50 | 0.39 | 0.20 |
| 7.60 | −0.29 | −0.16 |
| 7.70 | −1.33 | −0.68 |
| 7.80 | −2.34 | −1.18 |
| 7.90 | −2.83 | −1.46 |
| 8.00 | −2.70 | −1.52 |

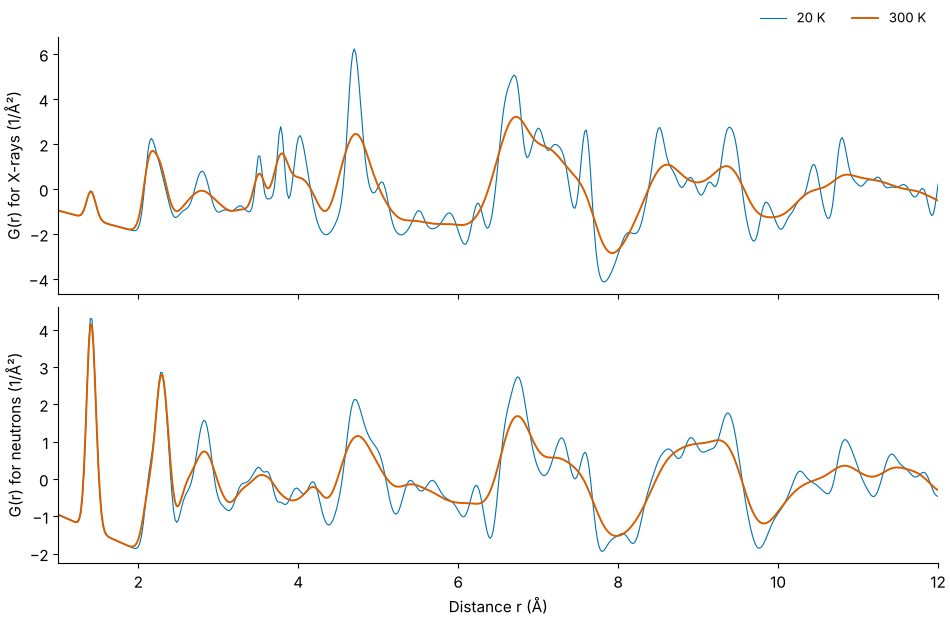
The reduced pair distribution function of S5 at 20 and 300 K, weighted for X-rays and for neutrons. The peaks' widths come from harmonic vibration alone, with no instrument's blur.

#### Kinetic energies and isotopes

An atom's kinetic energy K is half of its share of every mode's energy, and its mean force constant is its mass times its mean square angular frequency. K exceeds the classical 3kT/2 by an amount that, when hot, goes as the force constant over the mass, so among one element's sites the stiffest draws the heavy isotopes most. Modes too soft to count elsewhere are given their classical energy here. For a nominal isotope one unit heavier than the element's mean mass m, whether or not it has one, ln β = (K/kT − 3/2)/(m + 1), to first order in the mass. For the first site below at 300 K that is (89.199/25.852 − 1.5)/(10.81 + 1) = 165.15×10⁻³. Between two phases at equilibrium the difference of their 1000 ln β is the vibrational part of the fractionation, per thousand. In the heaviest elements the nucleus's size matters more.

| Element | Atoms | Nearest neighbour (Å) | K at 20 K (meV) | K at 300 K | K at 600 K | Force constant (N/m) | 1000 ln β at 300 K | At 600 K |
| --- | --- | --- | --- | --- | --- | --- | --- | --- |
| B | 1 | 1.382 | 84.291 | 89.199 | 108.736 | 589 | 165.15 | 51.06 |
| B | 1 | 1.397 | 84.180 | 89.164 | 108.680 | 588 | 165.03 | 50.97 |
| B | 1 | 1.390 | 84.252 | 89.070 | 108.618 | 587 | 164.72 | 50.87 |
| B | 1 | 1.394 | 84.215 | 89.275 | 108.786 | 590 | 165.40 | 51.14 |
| O | 1 | 1.448 | 55.057 | 65.823 | 93.415 | 432 | 61.54 | 18.04 |
| O | 1 | 1.441 | 55.009 | 65.811 | 93.420 | 432 | 61.51 | 18.05 |
| F | 1 | 2.125 | 26.234 | 45.139 | 80.849 | 100 | 12.30 | 3.18 |
| F | 1 | 2.132 | 25.330 | 44.902 | 80.730 | 97 | 11.85 | 3.07 |
| F | 1 | 1.435 | 33.497 | 50.718 | 84.132 | 206 | 23.10 | 6.36 |
| F | 1 | 1.397 | 32.057 | 50.878 | 84.377 | 216 | 23.40 | 6.60 |
| F | 1 | 1.399 | 32.659 | 50.967 | 84.407 | 217 | 23.58 | 6.63 |
| F | 1 | 1.396 | 32.853 | 51.219 | 84.570 | 223 | 24.06 | 6.78 |
| F | 1 | 1.382 | 32.914 | 51.555 | 84.856 | 234 | 24.71 | 7.06 |
| F | 1 | 1.412 | 32.087 | 50.697 | 84.233 | 211 | 23.05 | 6.46 |
| F | 1 | 2.121 | 26.087 | 45.043 | 80.795 | 99 | 12.12 | 3.13 |
| F | 1 | 2.146 | 24.630 | 44.460 | 80.489 | 89 | 10.99 | 2.84 |
| F | 1 | 1.397 | 33.620 | 51.460 | 84.704 | 227 | 24.53 | 6.91 |
| F | 1 | 1.405 | 31.790 | 50.672 | 84.231 | 211 | 23.01 | 6.46 |
| F | 1 | 1.394 | 32.775 | 51.153 | 84.539 | 222 | 23.94 | 6.75 |
| F | 1 | 1.431 | 32.879 | 50.437 | 83.977 | 201 | 22.55 | 6.21 |
| F | 1 | 1.390 | 32.954 | 51.302 | 84.659 | 226 | 24.22 | 6.87 |
| F | 1 | 1.404 | 32.333 | 51.026 | 84.458 | 219 | 23.69 | 6.67 |
| Sn | 1 | 2.132 | 10.076 | 40.104 | 78.239 | 130 | 0.43 | 0.11 |
| Sn | 1 | 2.125 | 11.116 | 40.350 | 78.367 | 155 | 0.51 | 0.13 |
| Sn | 1 | 2.146 | 9.680 | 40.022 | 78.197 | 122 | 0.40 | 0.10 |
| Sn | 1 | 2.121 | 10.626 | 40.267 | 78.324 | 146 | 0.48 | 0.12 |

### Limits

As a test, six supercells were drawn from the harmonic phonons' own distribution of displacements, with zero-point motion. This is the rms force that the harmonic constants miss in them, as a share of the whole, at the first of 100, 300 and 600 K where it passes 40%. The test's supercell is smaller than the phonons', and has harmonic constants of its own. A large share need not shift an element's mean frequency much.

| T (K) | All atoms of S5 | B | O | F | Sn |
| --- | --- | --- | --- | --- | --- |
| 300 | 31% | 24% | 29% | 36% | 42% |
| 600 | 45% | 32% | 41% | 53% | 50% |

The motion is harmonic, so the peaks are symmetric. These values have no error bar of their own. With the force constants interpolated between the supercell's own wave vectors, S5 has imaginary modes down to 0.18i THz, which are left out of any sum that meets them. At q = (−1/16, −1/16, −1/16) in the conventional cell's reciprocal axes, interpolation gives 0.18i THz, and a supercell that holds that wave vector gives 0.27 THz. So that mode is an artefact of the interpolation. In S5 45% of the rms force at 600 K isn't harmonic, so its values at that temperature and above are rough. For Sn in S5 42% of the rms force isn't harmonic at 300 K, so that element's motion is rough from there. No separate long-range electric term is added to the phonons, so the splitting of longitudinal from transverse optical modes is missing at Γ and rough near it. The Sn–F shell has no clear end, as the next distance after 2.593 Å is 2.735 Å. Neutrons are strongly absorbed by natural B, and that absorption is left out.

## Optical properties of Sn2B2OF8 in polymorph S5

It is one ordered structure, in space group P1.

#### Set-up

The cell has 26 atoms, and these vectors in Å, which fix the axes x, y and z and all fractional coordinates: a₁ = (4.5589, -0.0580, -0.0329); a₂ = (0.6654, 6.4913, -0.0380); a₃ = (0.7292, 0.5770, 11.0825). The ground state is that of r²SCAN+rVV10 in VASP, at 600 eV on a 5×4×2 mesh, with 192 valence electrons.

```
       N       E                     dE             d eps       ncg     rms          rms(c)
DAV:   1    -0.254253674436E+03   -0.25425E+03   -0.50288E+00  9160   0.264E+01    0.155E+00
DAV:   2    -0.254332269868E+03   -0.78595E-01   -0.97738E-01 10520   0.883E+00    0.116E+00
DAV:   3    -0.254338224615E+03   -0.59547E-02   -0.16249E-01 10496   0.368E+00    0.613E-01
DAV:   4    -0.254346294936E+03   -0.80703E-02   -0.23200E-02 10464   0.106E+00    0.407E-01
DAV:   5    -0.254347348057E+03   -0.10531E-02   -0.86662E-03 10392   0.872E-01    0.877E-02
DAV:   6    -0.254347410531E+03   -0.62475E-04   -0.18489E-03 10544   0.356E-01    0.412E-02
DAV:   7    -0.254347436094E+03   -0.25562E-04   -0.30330E-04  9008   0.212E-01    0.184E-02
DAV:   8    -0.254347439221E+03   -0.31269E-05   -0.73175E-05  5792   0.821E-02
   1 F= -.25434744E+03 E0= -.25434744E+03  d E =-.165193E-23
```

Its density was then held while many empty bands were found on other meshes. ε₂ is the sum of the squared dipoles of all the vertical transitions at each energy, integrated by tetrahedra, and ε₁ follows from it by the Kramers–Kronig relation. This treats electrons and holes as independent, so it has no excitons, no local fields and no transitions that need a phonon. These are the optical run's main settings.

```
ENCUT = 600
NBANDS = 201
ISMEAR = -5
SIGMA = 0.03
METAGGA = R2SCAN
LUSE_VDW = True
BPARAM = 11.95
CPARAM = 0.0093
ICHARG = 11
LOPTICS = True
OMEGAMAX = 120
NEDOS = 12001
CSHIFT = 1e-06
```

#### Convergence

On the 5×4×2 mesh VASP's real part begins with the static tensor:

```
  frequency dependent      REAL DIELECTRIC FUNCTION (independent particle, no local field effects) density-density
     E(ev)        X           Y           Z          XY          YZ          ZX
    0.000000    2.767258    2.885566    2.813873    0.029374    0.079417    0.021072
```

On the 6×5×3 mesh VASP's real part begins with the static tensor:

```
  frequency dependent      REAL DIELECTRIC FUNCTION (independent particle, no local field effects) density-density
     E(ev)        X           Y           Z          XY          YZ          ZX
    0.000000    2.767151    2.886063    2.815265    0.029498    0.079319    0.021346
```

| Mesh | Distinct points | Bands | Complete to (eV) | Least direct gap (eV) | ε₁(0) along x | Along y | Along z | Mean |
| --- | --- | --- | --- | --- | --- | --- | --- | --- |
| 5×4×2 | 22 | 208 | 28.27 | 4.809 | 2.767 | 2.886 | 2.814 | 2.822 |
| 6×5×3 | 46 | 208 | 28.09 | 4.838 | 2.767 | 2.886 | 2.815 | 2.823 |

A run is complete up to its top band's lowest level, measured from the valence top. VASP rounds the number of bands up to suit its processors, so two meshes can have unlike numbers. The finer mesh is the one used from here on. As a check, the static limit was also summed directly from the dipoles at the mesh's points, as ε = 1 + (8π e²/V) Σ w r²/ΔE, where r² is the squared dipole as a mean over x, y and z, with e² = 14.400 eV Å, V = 328.64 Å³ and w each point's weight with its spins. That gives 2.825, against 2.823 from VASP. Up to 26 eV, where both runs are complete, this sum is 2.725 on the coarser mesh and 2.725 on the finer. The table shows how this sum and the oscillator strengths build up with the transitions' energy.

| Up to (eV) | ε₁(0) so far | Electrons' worth of strength |
| --- | --- | --- |
| 5 | 1.077 | 0.44 |
| 6 | 1.353 | 2.46 |
| 7 | 1.609 | 5.04 |
| 8 | 1.839 | 8.09 |
| 9 | 1.985 | 10.60 |
| 10 | 2.087 | 12.77 |
| 11 | 2.145 | 14.28 |
| 12 | 2.190 | 15.72 |
| 14 | 2.268 | 18.86 |
| 16 | 2.375 | 24.59 |
| 18 | 2.483 | 32.02 |
| 20 | 2.574 | 39.86 |
| 22 | 2.642 | 46.97 |
| 24 | 2.689 | 52.88 |
| 26 | 2.725 | 58.24 |
| 28 | 2.758 | 63.98 |
| 30 | 2.778 | 68.06 |
| all | 2.825 | 84.64 |

A complete set of bands would give about the cell's 192 electrons, so 107 are missing, all in transitions above 28.09 eV. One electron's strength at the energy ΔE adds (4π e² ħ²/mV)/ΔE² = 4.20 eV²/ΔE² to the static permittivity. So the permittivity here is too low, by at most 107 × 4.20/28.09² = 0.57, and by less as far as those transitions lie higher.

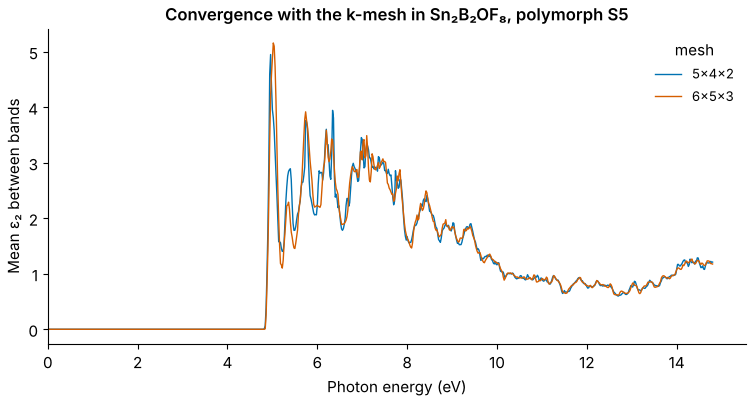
The mean ε₂ of transitions between bands on each k-mesh, as calculated, with no shift and no further smoothing.

#### The gap

The band edges were sought on the finer mesh and in a further run at the held density, at Γ and at the band edges' own points. These are VASP's levels in eV round the gap, where the edges and the least direct gap lie.

```
 k-point     2 :       0.0000   -0.5000   -0.5000
  band No.  band energies     occupation
     95       0.2279      2.00000
     96       1.0305      2.00000
     97       5.8397      0.00000
     98       6.2443      0.00000
 k-point     9 :      -0.3333    0.2000    0.0000
  band No.  band energies     occupation
     95       0.6849      2.00000
     96       0.8796      2.00000
     97       5.7275      0.00000
     98       6.3683      0.00000
```

So r²SCAN+rVV10 has the valence top at (0, -0.5, -0.5) and the conduction bottom at (-0.333, 0.2, 0), and its gap is 5.7275 − 1.0305 = 4.697 eV. The least direct gap is 4.809 eV, at (0, -0.5, -0.5).

A semilocal functional tends to make gaps too narrow, so the levels were calculated again in the hybrid HSE06. A gap needs fewer k-points than a spectrum does. It was run at 500 eV on a 3×2×2 mesh, with the band edges' own points added at no weight where the mesh lacks them. r²SCAN was run first with the same settings and no rVV10, to give the starting orbitals and a gap to compare with.

```
 k-point     7 :       0.0000    0.5000    0.5000
  band No.  band energies     occupation
     95       0.2425      2.00000
     96       1.0387      2.00000
     97       5.8884      0.00000
     98       6.2898      0.00000
 k-point     9 :      -0.4000    0.2500    0.0000
  band No.  band energies     occupation
     95       0.7610      2.00000
     96       0.8574      2.00000
     97       5.7814      0.00000
     98       6.3814      0.00000
```

Its gap is 5.7814 − 1.0387 = 4.743 eV, and its least direct gap among these few points 4.850 eV. The hybrid then took these settings and cycles.

```
ENCUT = 500
NBANDS = 112
GGA = PE
LHFCALC = True
HFSCREEN = 0.20787
PRECFOCK = Fast
```

```
       N       E                     dE             d eps       ncg     rms          rms(c)
DAV:   1    -0.182614660340E+03   -0.18261E+03   -0.46676E+00  2720   0.114E+01    0.985E-01
DAV:   2    -0.182700352908E+03   -0.85693E-01   -0.63782E-01  3968   0.539E+00    0.953E-01
DAV:   3    -0.182703811325E+03   -0.34584E-02   -0.16314E-02  3472   0.830E-01    0.715E-01
DAV:   4    -0.182705485034E+03   -0.16737E-02   -0.46347E-03  2736   0.474E-01    0.518E-01
DAV:   5    -0.182707021961E+03   -0.15369E-02   -0.22461E-03  2240   0.380E-01    0.382E-01
DAV:   6    -0.182708030167E+03   -0.10082E-02   -0.75606E-04  1696   0.353E-01    0.286E-01
DAV:   7    -0.182708634611E+03   -0.60444E-03   -0.52967E-04  1472   0.420E-01    0.217E-01
DAV:   8    -0.182709009816E+03   -0.37520E-03   -0.57266E-04  1472   0.411E-01    0.159E-01
DAV:   9    -0.182709269506E+03   -0.25969E-03   -0.68678E-04  1504   0.468E-01
   1 F= -.18270927E+03 E0= -.18270927E+03  d E =-.114519E-11
```

These are its levels at every point that was run.

```
 k-point     1 :       0.0000    0.0000    0.0000
  band No.  band energies     occupation
     95      -0.1124      2.00000
     96       0.5861      2.00000
     97       6.2154      0.00000
     98       6.6899      0.00000
 k-point     2 :       0.3333    0.0000    0.0000
  band No.  band energies     occupation
     95       0.1909      2.00000
     96       0.4818      2.00000
     97       6.0626      0.00000
     98       6.5704      0.00000
 k-point     3 :       0.0000    0.5000    0.0000
  band No.  band energies     occupation
     95       0.2313      2.00000
     96       0.2488      2.00000
     97       6.2439      0.00000
     98       6.3484      0.00000
 k-point     4 :       0.3333    0.5000    0.0000
  band No.  band energies     occupation
     95       0.2631      2.00000
     96       0.3039      2.00000
     97       6.1890      0.00000
     98       6.6150      0.00000
 k-point     5 :       0.0000    0.0000    0.5000
  band No.  band energies     occupation
     95       0.2930      2.00000
     96       0.3184      2.00000
     97       6.3798      0.00000
     98       6.5068      0.00000
 k-point     6 :       0.3333    0.0000    0.5000
  band No.  band energies     occupation
     95       0.2722      2.00000
     96       0.4145      2.00000
     97       6.1181      0.00000
     98       6.4968      0.00000
 k-point     7 :       0.0000    0.5000    0.5000
  band No.  band energies     occupation
     95      -0.2778      2.00000
     96       0.5787      2.00000
     97       6.1020      0.00000
     98       6.5220      0.00000
 k-point     8 :       0.3333    0.5000    0.5000
  band No.  band energies     occupation
     95       0.0620      2.00000
     96       0.4505      2.00000
     97       6.1687      0.00000
     98       6.5615      0.00000
 k-point     9 :      -0.4000    0.2500    0.0000
  band No.  band energies     occupation
     95       0.2845      2.00000
     96       0.4045      2.00000
     97       6.0144      0.00000
     98       6.6371      0.00000
```

The valence top lies at Γ and the conduction bottom at (-0.4, 0.25, 0), so the gap is 6.0144 − 0.5861 = 5.428 eV. Among these points the least direct gap is 5.523 eV, at (0, 0.5, 0.5). At the same settings the hybrid thus changes the gap by +0.686 eV. Those settings, with no rVV10, a lower cutoff and fewer points, take the gap from r²SCAN+rVV10's 4.697 to 4.743 eV, which no error bar here covers. Against the gap of the spectrum's own bands, HSE06's lies 5.4283 − 4.6970 = 0.7313 eV higher. Moving all their empty levels up by that puts their least direct gap at 4.809 + 0.731 = 5.54 eV.

For an error bar both were run again on a 2×2×1 mesh. First r²SCAN, then HSE06:

```
 k-point     5 :       0.0000   -0.5000   -0.5000
  band No.  band energies     occupation
     95       0.2435      2.00000
     96       1.0383      2.00000
     97       5.8900      0.00000
     98       6.2906      0.00000
 k-point     6 :      -0.4000    0.2500    0.0000
  band No.  band energies     occupation
     95       0.7619      2.00000
     96       0.8579      2.00000
     97       5.7822      0.00000
     98       6.3823      0.00000
```

```
 k-point     1 :       0.0000    0.0000    0.0000
  band No.  band energies     occupation
     95      -0.1118      2.00000
     96       0.5848      2.00000
     97       6.2168      0.00000
     98       6.6915      0.00000
 k-point     6 :      -0.4000    0.2500    0.0000
  band No.  band energies     occupation
     95       0.2758      2.00000
     96       0.3946      2.00000
     97       6.0189      0.00000
     98       6.6417      0.00000
```

Here the gaps are 5.7822 − 1.0383 = 4.744 eV and 6.0189 − 0.5848 = 5.434 eV, so the hybrid's change is +0.690 eV. HSE06's gaps on the two meshes differ by |5.4283 − 5.4341| = 0.0058 eV.

Heavy atoms' orbitals make up part of the band edges, so r²SCAN was also run with spinors and spin–orbit coupling, self-consistently on a 3×2×1 mesh with the band edges' own points added. These are the edges without the coupling, and then with it, where each level holds one electron.

```
 k-point     5 :       0.0000   -0.5000   -0.5000
  band No.  band energies     occupation
     95       0.2428      2.00000
     96       1.0388      2.00000
     97       5.8886      0.00000
     98       6.2899      0.00000
 k-point     6 :      -0.4000    0.2500    0.0000
  band No.  band energies     occupation
     95       0.7612      2.00000
     96       0.8575      2.00000
     97       5.7815      0.00000
     98       6.3816      0.00000
```

```
 k-point     7 :       0.0000   -0.5000   -0.5000
  band No.  band energies     occupation
    189       0.2406      1.00000
    190       0.2406      1.00000
    191       1.0364      1.00000
    192       1.0364      1.00000
    193       5.8493      0.00000
    194       5.8493      0.00000
    195       6.2408      0.00000
    196       6.2408      0.00000
 k-point     8 :      -0.4000    0.2500    0.0000
  band No.  band energies     occupation
    189       0.7562      1.00000
    190       0.7624      1.00000
    191       0.8533      1.00000
    192       0.8574      1.00000
    193       5.7190      0.00000
    194       5.7591      0.00000
    195       6.2789      0.00000
    196       6.2953      0.00000
```

The gap goes from 5.7815 − 1.0388 = 4.743 eV to 5.7190 − 1.0364 = 4.683 eV, a change of -0.060 eV. Added to HSE06's gap, that gives 5.37 eV. The spectrum below leaves the coupling out.

#### Which transitions are allowed

A transition's oscillator strength along an axis is f = ΔE |r|² / (ħ²/2m), with r the dipole between its two states, read from VASP's file WAVEDER. It is added up over degenerate levels, for one spin. ħ²/2m is 3.810 eV Å². Here and below, physical constants are CODATA's. V1 is the highest filled band and C1 the lowest empty one. Here a transition counts as allowed if f reaches 0.05 along some axis, as forbidden if it stays under 0.001, and as weak in between. These are the lowest at the points of the further run, among those from at most the 11 highest filled bands to at most the 7 lowest empty ones, with r²SCAN+rVV10's own energies.

At (0, -0.4, 0.333):

| ΔE (eV) | From | To | r² along x, y, z (Å²) | f along x | f along y | f along z | Kind |
| --- | --- | --- | --- | --- | --- | --- | --- |
| 4.838 | V1 (F p 42%, Sn s 39% and Sn p 10%) | C1 (Sn p 60% and F p 16%) | 0.0249, 0.6903, 0.9111 | 0.0316 | 0.8766 | 1.1570 | allowed |
| 5.185 | V1 (F p 42%, Sn s 39% and Sn p 10%) | C2 (Sn p 60%, F p 17% and Sn s 11%) | 0.0041, 0.0247, 0.0219 | 0.0056 | 0.0336 | 0.0298 | weak |
| 5.597 | V2 (F p 37%, Sn s 30%, O p 15% and Sn p 14%) | C1 (Sn p 60% and F p 16%) | 0.0024, 0.0035, 0.0044 | 0.0035 | 0.0052 | 0.0065 | weak |
| 5.646 | V1 (F p 42%, Sn s 39% and Sn p 10%) | C3 (Sn p 64% and F p 15%) | 0.0046, 0.0289, 0.0677 | 0.0069 | 0.0428 | 0.1004 | allowed |
| 5.789 | V1 (F p 42%, Sn s 39% and Sn p 10%) | C4 (Sn p 69% and F p 12%) | 0.0023, 0.0014, 0.0021 | 0.0035 | 0.0021 | 0.0032 | weak |
| 5.896 | V3 (F p 46% and Sn s 37%) | C1 (Sn p 60% and F p 16%) | 0.0002, 0.0137, 0.0036 | 0.0003 | 0.0211 | 0.0056 | weak |
| 5.943 | V2 (F p 37%, Sn s 30%, O p 15% and Sn p 14%) | C2 (Sn p 60%, F p 17% and Sn s 11%) | 0.0028, 0.1391, 0.0817 | 0.0044 | 0.2170 | 0.1275 | allowed |
| 6.120 | V4 (F p 42%, O p 27% and Sn s 24%) | C1 (Sn p 60% and F p 16%) | 0.0002, 0.0007, 0.0754 | 0.0003 | 0.0011 | 0.1211 | allowed |
| 6.219 | V5 (O p 66% and F p 29%) | C1 (Sn p 60% and F p 16%) | 0.0001, 0.0012, 0.0014 | 0.0001 | 0.0019 | 0.0022 | weak |
| 6.242 | V3 (F p 46% and Sn s 37%) | C2 (Sn p 60%, F p 17% and Sn s 11%) | 0.0066, 0.5023, 0.0871 | 0.0108 | 0.8230 | 0.1427 | allowed |
| 6.276 | V6 (O p 61% and F p 31%) | C1 (Sn p 60% and F p 16%) | 0.0013, 0.0007, 0.0070 | 0.0021 | 0.0011 | 0.0116 | weak |
| 6.405 | V2 (F p 37%, Sn s 30%, O p 15% and Sn p 14%) | C3 (Sn p 64% and F p 15%) | 0.0001, 0.0002, 0.0006 | 0.0001 | 0.0004 | 0.0010 | weak |

At (0, -0.5, -0.5):

| ΔE (eV) | From | To | r² along x, y, z (Å²) | f along x | f along y | f along z | Kind |
| --- | --- | --- | --- | --- | --- | --- | --- |
| 4.809 | V1 (F p 42%, Sn s 38% and Sn p 10%) | C1 (Sn p 60% and F p 16%) | 0.0249, 0.6590, 0.9701 | 0.0314 | 0.8318 | 1.2245 | allowed |
| 5.214 | V1 (F p 42%, Sn s 38% and Sn p 10%) | C2 (Sn p 59%, F p 18% and Sn s 13%) | 0.0051, 0.0198, 0.0183 | 0.0069 | 0.0272 | 0.0250 | weak |
| 5.548 | V1 (F p 42%, Sn s 38% and Sn p 10%) | C3 (Sn p 63% and F p 15%) | 0.0050, 0.0197, 0.0514 | 0.0072 | 0.0287 | 0.0748 | allowed |
| 5.612 | V2 (F p 38%, Sn s 30%, O p 14% and Sn p 14%) | C1 (Sn p 60% and F p 16%) | 0.0021, 0.0024, 0.0029 | 0.0031 | 0.0035 | 0.0043 | weak |
| 5.743 | V1 (F p 42%, Sn s 38% and Sn p 10%) | C4 (Sn p 70% and F p 11%) | 0.0006, 0.0012, 0.0003 | 0.0010 | 0.0018 | 0.0005 | weak |
| 5.886 | V3 (F p 46% and Sn s 37%) | C1 (Sn p 60% and F p 16%) | 0.0000, 0.0108, 0.0028 | 0.0000 | 0.0166 | 0.0043 | weak |
| 6.016 | V2 (F p 38%, Sn s 30%, O p 14% and Sn p 14%) | C2 (Sn p 59%, F p 18% and Sn s 13%) | 0.0026, 0.1027, 0.0031 | 0.0041 | 0.1622 | 0.0049 | allowed |
| 6.047 | V4 (F p 44%, Sn s 31% and O p 16%) | C1 (Sn p 60% and F p 16%) | 0.0005, 0.0008, 0.0991 | 0.0007 | 0.0014 | 0.1573 | allowed |
| 6.195 | V5 (O p 67% and F p 29%) | C1 (Sn p 60% and F p 16%) | 0.0001, 0.0024, 0.0001 | 0.0001 | 0.0038 | 0.0002 | weak |
| 6.229 | V6 (O p 68% and F p 30%) | C1 (Sn p 60% and F p 16%) | 0.0003, 0.0008, 0.0023 | 0.0004 | 0.0013 | 0.0038 | weak |
| 6.291 | V3 (F p 46% and Sn s 37%) | C2 (Sn p 59%, F p 18% and Sn s 13%) | 0.0068, 0.5045, 0.0859 | 0.0113 | 0.8330 | 0.1418 | allowed |
| 6.351 | V2 (F p 38%, Sn s 30%, O p 14% and Sn p 14%) | C3 (Sn p 63% and F p 15%) | 0.0001, 0.0001, 0.0000 | 0.0001 | 0.0001 | 0.0000 | forbidden |

At (-0.4, 0.25, 0):

| ΔE (eV) | From | To | r² along x, y, z (Å²) | f along x | f along y | f along z | Kind |
| --- | --- | --- | --- | --- | --- | --- | --- |
| 4.884 | V1 (Sn s 42%, F p 36% and Sn p 11%) | C1 (Sn p 72% and F p 12%) | 0.2391, 0.2880, 0.2264 | 0.3066 | 0.3693 | 0.2903 | allowed |
| 4.980 | V2 (Sn s 40%, F p 36% and O p 11%) | C1 (Sn p 72% and F p 12%) | 0.0155, 0.0486, 0.0540 | 0.0203 | 0.0636 | 0.0706 | allowed |
| 5.486 | V1 (Sn s 42%, F p 36% and Sn p 11%) | C2 (Sn p 68% and F p 16%) | 0.0304, 0.2524, 0.0601 | 0.0438 | 0.3634 | 0.0865 | allowed |
| 5.497 | V3 (F p 47%, Sn s 34% and Sn p 10%) | C1 (Sn p 72% and F p 12%) | 0.0034, 0.0087, 0.0065 | 0.0050 | 0.0126 | 0.0093 | weak |
| 5.582 | V2 (Sn s 40%, F p 36% and O p 11%) | C2 (Sn p 68% and F p 16%) | 0.1837, 0.0640, 0.0665 | 0.2692 | 0.0938 | 0.0974 | allowed |
| 5.591 | V1 (Sn s 42%, F p 36% and Sn p 11%) | C3 (Sn p 69% and F p 16%) | 0.0326, 0.0405, 0.0188 | 0.0478 | 0.0595 | 0.0275 | allowed |
| 5.601 | V4 (F p 47%, Sn s 31% and O p 11%) | C1 (Sn p 72% and F p 12%) | 0.4448, 0.0196, 0.0204 | 0.6540 | 0.0288 | 0.0300 | allowed |
| 5.655 | V1 (Sn s 42%, F p 36% and Sn p 11%) | C4 (Sn p 70% and F p 15%) | 0.0315, 0.0947, 0.0000 | 0.0467 | 0.1405 | 0.0001 | allowed |
| 5.687 | V2 (Sn s 40%, F p 36% and O p 11%) | C3 (Sn p 69% and F p 16%) | 0.0553, 0.2018, 0.0717 | 0.0826 | 0.3013 | 0.1071 | allowed |
| 5.752 | V2 (Sn s 40%, F p 36% and O p 11%) | C4 (Sn p 70% and F p 15%) | 0.3484, 0.2846, 0.0168 | 0.5260 | 0.4296 | 0.0253 | allowed |
| 5.972 | V1 (Sn s 42%, F p 36% and Sn p 11%) | C5 (Sn p 73% and F p 15%) | 0.0217, 0.0302, 0.0001 | 0.0341 | 0.0474 | 0.0001 | weak |
| 6.055 | V5 (O p 62% and F p 35%) | C1 (Sn p 72% and F p 12%) | 0.0290, 0.0065, 0.0019 | 0.0461 | 0.0103 | 0.0030 | weak |

At Γ:

| ΔE (eV) | From | To | r² along x, y, z (Å²) | f along x | f along y | f along z | Kind |
| --- | --- | --- | --- | --- | --- | --- | --- |
| 4.915 | V1 (F p 41%, Sn s 41% and Sn p 10%) | C1 (Sn p 63% and F p 18%) | 0.0408, 0.9229, 0.6306 | 0.0526 | 1.1906 | 0.8135 | allowed |
| 5.371 | V1 (F p 41%, Sn s 41% and Sn p 10%) | C2 (Sn p 61% and F p 20%) | 0.0042, 0.0229, 0.0136 | 0.0060 | 0.0323 | 0.0191 | weak |
| 5.537 | V2 (F p 36%, Sn s 29%, O p 20% and Sn p 11%) | C1 (Sn p 63% and F p 18%) | 0.0026, 0.0028, 0.0047 | 0.0037 | 0.0041 | 0.0068 | weak |
| 5.787 | V1 (F p 41%, Sn s 41% and Sn p 10%) | C3 (Sn p 71% and F p 13%) | 0.0011, 0.0014, 0.0001 | 0.0017 | 0.0022 | 0.0002 | weak |
| 5.989 | V3 (F p 48% and Sn s 37%) | C1 (Sn p 63% and F p 18%) | 0.0000, 0.0060, 0.0019 | 0.0000 | 0.0094 | 0.0029 | weak |
| 5.993 | V2 (F p 36%, Sn s 29%, O p 20% and Sn p 11%) | C2 (Sn p 61% and F p 20%) | 0.0045, 0.1746, 0.0022 | 0.0070 | 0.2747 | 0.0034 | allowed |
| 6.289 | V1 (F p 41%, Sn s 41% and Sn p 10%) | C4 (Sn p 73% and F p 17%) | 0.0038, 0.1183, 0.3089 | 0.0063 | 0.1952 | 0.5099 | allowed |
| 6.314 | V4 (O p 65% and F p 30%) | C1 (Sn p 63% and F p 18%) | 0.0012, 0.0004, 0.0017 | 0.0019 | 0.0006 | 0.0028 | weak |
| 6.336 | V5 (O p 67% and F p 30%) | C1 (Sn p 63% and F p 18%) | 0.0032, 0.0000, 0.0091 | 0.0053 | 0.0000 | 0.0151 | weak |
| 6.358 | V1 (F p 41%, Sn s 41% and Sn p 10%) | C5 (Sn p 75% and F p 16%) | 0.0001, 0.0006, 0.0006 | 0.0001 | 0.0009 | 0.0010 | forbidden |
| 6.409 | V2 (F p 36%, Sn s 29%, O p 20% and Sn p 11%) | C3 (Sn p 71% and F p 13%) | 0.0074, 0.0878, 0.4543 | 0.0124 | 0.1477 | 0.7641 | allowed |
| 6.445 | V3 (F p 48% and Sn s 37%) | C2 (Sn p 61% and F p 20%) | 0.0234, 0.3041, 0.0552 | 0.0396 | 0.5144 | 0.0934 | allowed |

The lowest transition, at (0, -0.5, -0.5), goes from F p 42%, Sn s 38% and Sn p 10% to Sn p 60% and F p 16%. It is allowed, with f = 1.225 along z.

#### The spectrum

These are rows of VASP's imaginary part, every 0.1 eV and then every 0.5, on the 6×5×3 mesh, from just under the gap, before any shift.

```
  frequency dependent IMAGINARY DIELECTRIC FUNCTION (independent particle, no local field effects) density-density
     E(ev)      X         Y         Z        XY        YZ        ZX
    4.600000    0.000000    0.000000    0.000000    0.000000    0.000000    0.000000
    4.700000    0.000000    0.000000    0.000000    0.000000    0.000000    0.000000
    4.800000    0.000000    0.000000    0.000000    0.000000    0.000000    0.000000
    4.900000    0.436997    2.049176    1.755239    0.787066    1.851994    0.650366
    5.000000    1.232930    7.053154    6.373590    2.376494    6.551840    2.128927
    5.100000    1.132930    4.681193    4.068942    1.748298    4.250323    1.532154
    5.200000    0.835979    1.756872    0.957466    1.018164    1.209112    0.677227
    5.300000    0.914536    3.263852    1.779056    0.957107    2.211295    0.447742
    5.400000    1.215959    3.005516    1.572656    0.951754    1.918172    0.392074
    5.500000    1.142148    2.375877    0.819189    0.735503    1.111631    0.133580
    5.600000    1.567089    3.794102    1.206452    0.717539    1.551687   -0.037285
    5.700000    3.624458    5.111720    1.649298    0.747473    1.733132   -0.288366
    5.800000    4.461412    4.623873    1.378310    0.943144    1.061896   -0.470748
    5.900000    3.400522    2.737515    1.160883    0.421514    0.222970   -0.776556
    6.000000    3.588604    1.815057    1.321450    0.181892   -0.147286   -0.808979
    6.100000    4.146815    1.745763    1.624745   -0.025708   -0.295311   -0.815862
    6.200000    4.398612    3.982578    2.513585    0.084418   -0.440527   -0.834147
    6.300000    4.142669    2.926470    2.497289   -0.211958   -0.705672   -0.807546
    6.400000    3.286209    2.239436    2.432782   -0.201499   -0.932180   -0.699643
    6.500000    2.849615    1.424701    1.942589   -0.072183   -0.742287   -0.597823
    6.600000    2.733628    1.384838    1.586678   -0.205679   -0.580254   -0.405558
    6.700000    3.733978    1.988846    1.654169   -1.153905   -0.805730   -0.222211
    6.800000    3.586078    2.707709    2.375767   -1.151483   -1.707434   -0.182650
    6.900000    2.972459    2.699079    2.504695   -0.894833   -1.906870   -0.161157
    7.000000    3.006464    2.992211    3.079256   -0.943675   -2.320136   -0.201834
    7.100000    2.599348    4.216679    3.935510   -0.647789   -3.377723   -0.205645
    7.200000    2.533718    3.233674    2.740112   -0.879852   -2.454205    0.596477
    7.300000    2.468720    2.540400    3.583556   -0.717520   -2.009496    0.332011
    7.400000    2.240511    2.313024    4.269859   -0.348834   -1.745448   -0.159027
    7.500000    2.973853    2.432976    3.556455   -0.746428   -1.635507    0.189564
    7.600000    1.924131    2.342930    3.376190   -0.426434   -1.303276    0.044941
    7.700000    1.753372    2.113035    2.976536   -0.280051   -0.916588    0.032867
    7.800000    1.847202    1.990682    4.069754   -0.446247   -1.263910    0.366651
    7.900000    1.662237    1.983427    3.060060   -0.385362   -1.023190    0.264534
    8.000000    1.548120    1.753081    1.583633   -0.386901   -0.295130   -0.067839
    8.100000    1.713889    1.423815    1.224969   -0.394281   -0.157831   -0.119556
    8.200000    2.485724    1.711829    1.703668   -0.491317   -0.087555   -0.109194
    8.300000    2.773704    1.684341    2.416927   -0.549403   -0.164497    0.315967
    8.400000    2.910873    1.900481    2.430190   -0.656412   -0.189528    0.159922
    8.500000    2.764123    1.674203    2.143602   -0.480855   -0.147150    0.225874
    8.600000    2.368510    1.685957    1.838223   -0.449534   -0.066143    0.076555
    8.700000    2.023379    1.524037    1.502327   -0.355645   -0.059523    0.145506
    8.800000    1.946283    1.627194    2.097198   -0.263225    0.058855    0.132477
    8.900000    1.745016    1.535107    2.299461   -0.200190    0.005755    0.249133
    9.000000    1.628235    1.387909    2.522986   -0.147791    0.163187    0.231342
    9.100000    1.628907    1.190492    2.071097   -0.032993    0.158983    0.021956
    9.200000    1.578913    1.344429    2.005899    0.049439    0.124402    0.113729
    9.300000    1.521992    1.247774    2.544416    0.198734    0.244523    0.197933
    9.400000    1.548151    1.238028    2.817675    0.257993    0.395884    0.331461
    9.500000    1.198680    1.123767    2.529537    0.211262    0.350955    0.173143
    9.600000    1.217420    1.271317    1.682471    0.138477    0.245336   -0.010052
    9.700000    1.139356    1.122605    1.347455    0.125979    0.035472    0.016475
    9.800000    1.124199    1.265109    1.541446    0.017253    0.038810    0.063100
    9.900000    1.054886    1.293339    1.417314    0.024861    0.032877    0.076121
   10.000000    1.030362    1.356246    1.207951   -0.024839    0.079127    0.062707
   10.100000    0.869612    1.136230    1.162728   -0.013580    0.130305    0.046206
   10.200000    0.851657    0.983432    1.032139   -0.018741    0.088002    0.046891
   10.300000    0.887779    1.054742    1.115066   -0.007996    0.010749   -0.008666
   10.400000    0.772998    0.993203    1.071805    0.011097    0.045084    0.019984
   10.500000    0.684204    1.032553    1.066557    0.013339    0.027643    0.037061
   10.600000    0.643610    1.058840    1.153480   -0.011944    0.065738    0.051812
   10.700000    0.660070    0.959915    1.094243   -0.028360    0.013452    0.068024
   10.800000    0.661165    1.074295    1.036895   -0.083009   -0.007390    0.077832
   10.900000    0.616941    1.007521    0.937051   -0.023868    0.013441    0.101575
   11.000000    0.723173    1.131627    0.904584    0.016468    0.045544    0.115963
   11.100000    0.862072    1.082707    0.897802    0.082405    0.013486    0.109721
   11.200000    0.774354    0.907374    0.849978    0.029099    0.017724    0.122704
   11.300000    0.863678    1.027238    0.898811    0.115836   -0.020513    0.088728
   11.400000    0.783291    0.826134    0.878198    0.083166    0.006124    0.074296
   11.500000    0.619226    0.604749    0.746283    0.052284    0.000449   -0.011482
   11.600000    0.690764    0.751429    0.755635    0.022627   -0.012406   -0.020330
   11.700000    0.732535    0.912198    0.749814    0.036915    0.024304   -0.012529
   11.800000    0.787996    1.045613    0.880716    0.025126   -0.014074    0.004722
   11.900000    0.727401    0.957890    0.813576    0.019009    0.004225   -0.028125
   12.000000    0.719903    0.820757    0.819153   -0.014201    0.040842   -0.038718
   12.100000    0.720098    0.793187    0.750723    0.027004    0.026444   -0.043990
   12.200000    0.735118    0.827619    0.913002    0.027991    0.020280   -0.103163
   12.300000    0.695994    0.728572    0.990899    0.017631    0.101044   -0.078445
   12.400000    0.686752    0.696057    0.936448   -0.001961    0.041968   -0.134935
   12.500000    0.683373    0.669832    0.961401   -0.023012    0.050133   -0.188630
   12.600000    0.568274    0.554771    0.780308   -0.032661    0.044127   -0.107958
   12.700000    0.575505    0.474483    0.777672   -0.029783    0.074876   -0.133607
   12.800000    0.686231    0.495769    0.834102   -0.038537    0.140593   -0.170811
   12.900000    0.712213    0.534054    0.693830   -0.054539    0.118319   -0.156457
   13.000000    0.846603    0.693426    0.848393   -0.046389    0.125109   -0.195378
   13.100000    0.855319    0.637185    0.899580   -0.027365    0.147235   -0.205754
   13.200000    0.717781    0.561947    0.706436   -0.019158    0.132721   -0.114800
   13.300000    0.846979    0.669170    0.811115   -0.038176    0.152329   -0.138725
   13.400000    0.979525    0.751971    0.832094    0.011208    0.115926   -0.080738
   13.500000    0.880523    0.682219    0.716137   -0.007922    0.098425   -0.023177
   13.600000    0.926626    0.698870    0.743754    0.002699    0.126931   -0.002673
   13.700000    1.078484    0.808502    1.007634    0.064786    0.205701   -0.023143
   13.800000    0.986436    0.801229    1.015798    0.091753    0.231846    0.043207
   13.900000    0.998448    0.832007    1.052138    0.046610    0.269113    0.019965
   14.000000    1.049139    1.004338    1.164311    0.032315    0.347588    0.064313
   14.100000    1.098591    1.010339    1.120015   -0.005014    0.281385    0.029455
   14.200000    1.194908    1.150588    1.300045   -0.070118    0.316091   -0.025762
   14.300000    1.186287    1.174235    1.304716   -0.089796    0.338290   -0.106298
   14.400000    1.231886    1.073687    1.224334   -0.036989    0.266973   -0.070200
   14.500000    1.281682    1.115482    1.296366    0.001361    0.286967   -0.050234
   14.600000    1.278380    1.010680    1.177858   -0.035292    0.192005   -0.084628
   14.700000    1.236968    1.143991    1.295314   -0.045586    0.204400   -0.085666
   14.800000    1.195376    1.090634    1.226303   -0.015122    0.090772   -0.008394
   15.000000    1.282508    1.081437    1.267722   -0.000959    0.119551   -0.067801
   15.500000    1.216031    1.359069    1.383779    0.004765    0.173268   -0.108169
   16.000000    1.191240    1.348616    1.373264    0.062611    0.126881    0.018197
   16.500000    1.463275    1.323531    1.339351    0.016359   -0.075301   -0.085286
   17.000000    1.574611    1.466906    1.400389    0.003401   -0.068617   -0.126387
   17.500000    1.612272    1.374361    1.428404    0.066986   -0.116169   -0.053210
   18.000000    1.466506    1.333284    1.423373    0.063800   -0.108939   -0.023688
   18.500000    1.412221    1.353040    1.520973    0.008408   -0.108051   -0.031522
   19.000000    1.432744    1.320024    1.358918   -0.068897   -0.118888    0.043060
   19.500000    1.353087    1.460583    1.279204    0.046195   -0.006786    0.084466
   20.000000    1.152190    1.376574    1.233138    0.028983    0.058424    0.142837
   20.500000    1.185025    1.311460    1.175826    0.021692   -0.006001    0.090848
   21.000000    1.117264    1.203419    1.061529    0.013900    0.025375    0.080673
   21.500000    0.975724    1.202715    1.041122   -0.012368   -0.016937    0.009896
   22.000000    0.917221    1.119402    0.921787   -0.010156   -0.030615    0.000197
   22.500000    0.868273    1.103438    0.844446    0.032465   -0.037974    0.002440
   23.000000    0.814697    0.913247    0.742585    0.003219   -0.045006    0.021404
   23.500000    0.792376    0.860425    0.716167    0.011088    0.004801   -0.016261
   24.000000    0.728667    0.766166    0.675719    0.010474   -0.013842   -0.014246
```

Every transition under 30 eV was moved up by the 0.731 eV that brings the gap to HSE06's, with its dipole kept, and ε₁ was found again. That takes the mean static permittivity from 2.82 to 2.69, with principal values from 2.63 to 2.79.

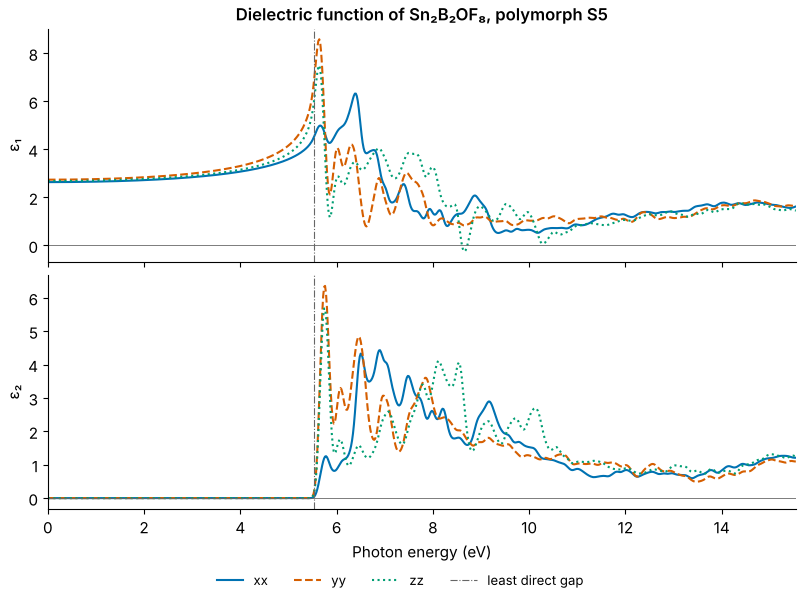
The real (top) and imaginary (bottom) diagonal parts of the dielectric tensor from independent transitions in r²SCAN+rVV10, moved up by 0.73 eV to HSE06's gap, smoothed by 0.05 eV.

The table gives the tensor that results, in the axes above, each value as a mean over 0.02 eV. The complex index is n + ik = √ε, the absorption coefficient is α = 4πk/λ, and the reflectance face on is |(√ε − 1)/(√ε + 1)|². In the table n, k and α are those of the mean of the tensor's diagonal, and R is the mean over its three principal polarisations.

| Energy (eV) | ε₁ xx | ε₁ yy | ε₁ zz | ε₁ xy | ε₁ xz | ε₁ yz | ε₂ xx | ε₂ yy | ε₂ zz | ε₂ xy | ε₂ xz | ε₂ yz | n | k | α (1/µm) | R (%) |
| --- | --- | --- | --- | --- | --- | --- | --- | --- | --- | --- | --- | --- | --- | --- | --- | --- |
| 0.0 | 2.64 | 2.74 | 2.68 | 0.02 | 0.02 | 0.06 | 0.00 | 0.00 | 0.00 | 0.00 | 0.00 | 0.00 | 1.639 | 0.000 | 0.00 | 5.9 |
| 0.5 | 2.64 | 2.74 | 2.69 | 0.02 | 0.02 | 0.07 | 0.00 | 0.00 | 0.00 | 0.00 | 0.00 | 0.00 | 1.640 | 0.000 | 0.00 | 5.9 |
| 1.0 | 2.66 | 2.76 | 2.70 | 0.02 | 0.02 | 0.07 | 0.00 | 0.00 | 0.00 | 0.00 | 0.00 | 0.00 | 1.645 | 0.000 | 0.00 | 6.0 |
| 1.5 | 2.68 | 2.79 | 2.73 | 0.03 | 0.02 | 0.07 | 0.00 | 0.00 | 0.00 | 0.00 | 0.00 | 0.00 | 1.654 | 0.000 | 0.00 | 6.1 |
| 2.0 | 2.72 | 2.84 | 2.77 | 0.03 | 0.02 | 0.08 | 0.00 | 0.00 | 0.00 | 0.00 | 0.00 | 0.00 | 1.666 | 0.000 | 0.00 | 6.2 |
| 2.5 | 2.77 | 2.90 | 2.82 | 0.04 | 0.02 | 0.10 | 0.00 | 0.00 | 0.00 | 0.00 | 0.00 | 0.00 | 1.683 | 0.000 | 0.00 | 6.5 |
| 3.0 | 2.84 | 3.00 | 2.90 | 0.05 | 0.03 | 0.12 | 0.00 | 0.00 | 0.00 | 0.00 | 0.00 | 0.00 | 1.707 | 0.000 | 0.00 | 6.8 |
| 3.5 | 2.94 | 3.12 | 3.00 | 0.06 | 0.04 | 0.15 | 0.00 | 0.00 | 0.00 | 0.00 | 0.00 | 0.00 | 1.738 | 0.000 | 0.00 | 7.3 |
| 4.0 | 3.07 | 3.31 | 3.15 | 0.09 | 0.05 | 0.20 | 0.00 | 0.00 | 0.00 | 0.00 | 0.00 | 0.00 | 1.783 | 0.000 | 0.00 | 7.9 |
| 4.5 | 3.27 | 3.60 | 3.39 | 0.14 | 0.07 | 0.31 | 0.00 | 0.00 | 0.00 | 0.00 | 0.00 | 0.00 | 1.849 | 0.000 | 0.00 | 8.9 |
| 4.6 | 3.32 | 3.68 | 3.45 | 0.15 | 0.08 | 0.35 | 0.00 | 0.00 | 0.00 | 0.00 | 0.00 | 0.00 | 1.867 | 0.000 | 0.00 | 9.1 |
| 4.7 | 3.38 | 3.78 | 3.52 | 0.17 | 0.09 | 0.39 | 0.00 | 0.00 | 0.00 | 0.00 | 0.00 | 0.00 | 1.886 | 0.000 | 0.00 | 9.4 |
| 4.8 | 3.44 | 3.88 | 3.61 | 0.19 | 0.11 | 0.44 | 0.00 | 0.00 | 0.00 | 0.00 | 0.00 | 0.00 | 1.909 | 0.000 | 0.00 | 9.7 |
| 4.9 | 3.51 | 4.01 | 3.70 | 0.22 | 0.12 | 0.50 | 0.00 | 0.00 | 0.00 | 0.00 | 0.00 | 0.00 | 1.934 | 0.000 | 0.00 | 10.1 |
| 5.0 | 3.59 | 4.16 | 3.82 | 0.25 | 0.14 | 0.58 | 0.00 | 0.00 | 0.00 | 0.00 | 0.00 | 0.00 | 1.963 | 0.000 | 0.00 | 10.5 |
| 5.1 | 3.68 | 4.34 | 3.96 | 0.30 | 0.17 | 0.68 | 0.00 | 0.00 | 0.00 | 0.00 | 0.00 | 0.00 | 1.999 | 0.000 | 0.00 | 11.0 |
| 5.2 | 3.79 | 4.57 | 4.14 | 0.36 | 0.21 | 0.82 | 0.00 | 0.00 | 0.00 | 0.00 | 0.00 | 0.00 | 2.042 | 0.000 | 0.00 | 11.6 |
| 5.3 | 3.93 | 4.89 | 4.39 | 0.44 | 0.27 | 1.03 | 0.00 | 0.00 | 0.00 | 0.00 | 0.00 | 0.00 | 2.098 | 0.000 | 0.00 | 12.3 |
| 5.4 | 4.10 | 5.35 | 4.76 | 0.58 | 0.37 | 1.36 | 0.00 | 0.00 | 0.00 | 0.00 | 0.00 | 0.00 | 2.177 | 0.000 | 0.00 | 13.4 |
| 5.5 | 4.35 | 6.16 | 5.43 | 0.83 | 0.57 | 1.99 | 0.00 | 0.00 | 0.00 | 0.00 | 0.00 | 0.00 | 2.305 | 0.000 | 0.00 | 14.9 |
| 5.6 | 4.94 | 8.61 | 7.51 | 1.67 | 1.26 | 4.09 | 0.17 | 0.73 | 0.59 | 0.29 | 0.24 | 0.64 | 2.651 | 0.093 | 5.30 | 18.4 |
| 5.7 | 5.02 | 7.91 | 6.84 | 1.38 | 1.01 | 3.30 | 1.01 | 6.35 | 5.75 | 2.08 | 1.85 | 5.91 | 2.693 | 0.812 | 46.90 | 21.8 |
| 5.8 | 4.26 | 2.26 | 1.43 | -0.54 | -0.84 | -2.27 | 1.38 | 6.35 | 5.65 | 2.29 | 2.05 | 5.85 | 1.979 | 1.127 | 66.23 | 23.8 |
| 5.9 | 4.34 | 2.20 | 1.22 | -0.71 | -1.08 | -2.58 | 0.80 | 2.03 | 1.29 | 1.04 | 0.72 | 1.51 | 1.660 | 0.413 | 24.71 | 20.0 |
| 6.0 | 4.74 | 4.53 | 3.12 | -0.40 | -0.87 | -0.73 | 0.79 | 2.57 | 1.50 | 0.84 | 0.45 | 1.82 | 2.070 | 0.391 | 23.79 | 15.8 |
| 6.1 | 4.95 | 3.19 | 2.53 | -0.57 | -0.87 | -1.77 | 1.11 | 3.65 | 1.94 | 1.01 | 0.41 | 2.39 | 1.970 | 0.567 | 35.09 | 19.1 |
| 6.2 | 5.11 | 3.44 | 2.59 | -0.71 | -1.00 | -1.91 | 1.14 | 2.40 | 0.99 | 0.80 | 0.22 | 1.27 | 1.965 | 0.384 | 24.16 | 16.5 |
| 6.3 | 5.75 | 4.48 | 3.42 | -0.69 | -0.99 | -1.36 | 1.48 | 3.24 | 1.02 | 0.74 | 0.00 | 1.34 | 2.178 | 0.438 | 27.99 | 17.1 |
| 6.4 | 6.74 | 3.84 | 3.54 | -0.67 | -1.03 | -1.79 | 2.82 | 4.52 | 1.44 | 0.64 | -0.22 | 1.65 | 2.264 | 0.647 | 41.94 | 20.8 |
| 6.5 | 4.82 | 1.75 | 3.03 | -0.80 | -0.90 | -2.65 | 4.82 | 4.77 | 1.56 | 0.86 | -0.40 | 1.30 | 2.013 | 0.924 | 60.86 | 23.8 |
| 6.6 | 3.75 | 0.53 | 3.24 | -1.27 | -0.81 | -2.80 | 3.61 | 3.51 | 1.24 | 0.58 | -0.72 | 0.50 | 1.768 | 0.788 | 52.70 | 24.2 |
| 6.7 | 3.97 | 1.30 | 3.66 | -1.18 | -0.52 | -2.42 | 3.49 | 1.94 | 1.22 | 0.22 | -0.77 | -0.09 | 1.828 | 0.606 | 41.15 | 20.9 |
| 6.8 | 4.05 | 2.28 | 3.93 | -1.16 | -0.35 | -2.20 | 3.63 | 1.54 | 1.48 | 0.07 | -0.78 | -0.23 | 1.936 | 0.573 | 39.48 | 16.2 |
| 6.9 | 2.95 | 3.31 | 4.21 | -0.88 | -0.09 | -2.13 | 4.70 | 2.64 | 2.02 | -0.09 | -0.96 | -0.38 | 2.021 | 0.772 | 54.00 | 17.9 |
| 7.0 | 2.64 | 1.92 | 3.65 | -1.24 | 0.08 | -2.08 | 3.85 | 2.85 | 2.42 | 0.06 | -0.81 | -0.62 | 1.847 | 0.823 | 58.41 | 19.1 |
| 7.1 | 1.58 | 1.12 | 3.00 | -0.74 | 0.18 | -1.71 | 3.69 | 2.71 | 2.74 | -0.34 | -0.71 | -1.06 | 1.657 | 0.920 | 66.19 | 19.5 |
| 7.2 | 1.73 | 1.35 | 2.72 | -0.85 | 0.39 | -1.49 | 3.15 | 1.67 | 2.19 | -0.11 | -0.71 | -0.78 | 1.577 | 0.741 | 54.09 | 15.4 |
| 7.3 | 2.25 | 2.24 | 2.95 | -1.18 | 0.52 | -1.54 | 2.68 | 1.33 | 1.67 | -0.08 | -0.48 | -0.60 | 1.673 | 0.566 | 41.86 | 11.8 |
| 7.4 | 2.78 | 2.97 | 3.52 | -1.47 | 0.47 | -1.97 | 3.09 | 1.61 | 1.54 | -0.71 | -0.24 | -0.67 | 1.846 | 0.563 | 42.24 | 12.6 |
| 7.5 | 1.78 | 2.99 | 3.94 | -0.77 | 0.45 | -2.21 | 3.82 | 2.64 | 2.23 | -1.21 | -0.24 | -1.53 | 1.871 | 0.774 | 58.82 | 15.1 |
| 7.6 | 1.35 | 2.66 | 3.76 | -0.40 | 0.39 | -1.78 | 3.17 | 2.84 | 2.59 | -0.98 | -0.11 | -1.98 | 1.796 | 0.797 | 61.40 | 14.6 |
| 7.7 | 1.48 | 2.51 | 3.81 | -0.33 | 0.36 | -1.48 | 3.11 | 3.34 | 3.16 | -1.03 | -0.12 | -2.54 | 1.833 | 0.874 | 68.18 | 15.5 |
| 7.8 | 1.00 | 2.22 | 3.14 | 0.02 | 0.49 | -0.91 | 2.72 | 3.21 | 3.38 | -0.83 | -0.16 | -2.60 | 1.714 | 0.905 | 71.55 | 15.9 |
| 7.9 | 1.63 | 1.09 | 2.85 | -0.31 | 0.81 | 0.15 | 2.06 | 3.43 | 2.53 | -0.62 | 0.26 | -2.50 | 1.599 | 0.836 | 66.91 | 14.2 |
| 8.0 | 1.17 | 0.71 | 3.30 | 0.20 | -0.05 | 0.58 | 2.71 | 2.74 | 3.34 | -0.92 | 0.55 | -2.17 | 1.601 | 0.915 | 74.22 | 15.7 |
| 8.1 | 1.36 | 1.01 | 2.65 | 0.14 | -0.06 | 0.66 | 2.16 | 2.34 | 4.38 | -0.37 | -0.10 | -1.87 | 1.592 | 0.929 | 76.30 | 15.3 |
| 8.2 | 1.34 | 1.16 | 1.79 | -0.10 | 0.35 | 0.70 | 2.95 | 2.43 | 3.76 | -0.66 | 0.03 | -1.66 | 1.548 | 0.984 | 81.76 | 16.8 |
| 8.3 | 0.69 | 1.00 | 1.56 | 0.28 | -0.02 | 1.01 | 2.15 | 2.38 | 3.35 | -0.54 | 0.20 | -1.43 | 1.401 | 0.936 | 78.78 | 16.2 |
| 8.4 | 1.12 | 0.87 | 1.56 | 0.12 | 0.22 | 0.99 | 1.76 | 2.21 | 3.33 | -0.27 | -0.11 | -1.11 | 1.394 | 0.873 | 74.29 | 14.7 |
| 8.5 | 1.34 | 0.95 | 1.87 | -0.07 | 0.30 | 0.64 | 1.79 | 1.97 | 4.13 | -0.37 | 0.31 | -1.20 | 1.476 | 0.891 | 76.75 | 13.9 |
| 8.6 | 1.27 | 0.86 | -0.39 | 0.09 | -0.05 | 1.39 | 1.79 | 2.06 | 3.77 | -0.44 | 0.31 | -1.25 | 1.262 | 1.006 | 87.64 | 17.6 |
| 8.7 | 1.54 | 0.89 | -0.21 | 0.04 | -0.22 | 1.53 | 1.55 | 1.70 | 1.99 | -0.37 | 0.07 | -0.57 | 1.147 | 0.761 | 67.08 | 16.9 |
| 8.8 | 1.92 | 0.88 | 0.76 | 0.02 | -0.01 | 1.11 | 1.64 | 1.57 | 1.29 | -0.40 | -0.10 | -0.16 | 1.246 | 0.602 | 53.68 | 12.6 |
| 8.9 | 2.14 | 1.23 | 1.52 | -0.01 | 0.17 | 0.87 | 2.31 | 1.68 | 1.68 | -0.48 | -0.14 | -0.08 | 1.436 | 0.659 | 59.43 | 11.4 |
| 9.0 | 1.86 | 1.16 | 1.80 | 0.07 | 0.42 | 0.65 | 2.45 | 1.63 | 2.13 | -0.53 | 0.12 | -0.09 | 1.454 | 0.712 | 64.93 | 11.6 |
| 9.1 | 1.61 | 1.28 | 1.49 | 0.12 | 0.08 | 0.66 | 2.69 | 1.75 | 2.17 | -0.63 | 0.22 | -0.20 | 1.433 | 0.769 | 70.96 | 12.3 |
| 9.2 | 0.86 | 0.98 | 1.07 | 0.41 | 0.10 | 0.67 | 2.89 | 1.73 | 2.30 | -0.59 | 0.18 | -0.16 | 1.317 | 0.876 | 81.70 | 14.7 |
| 9.3 | 0.52 | 0.99 | 1.01 | 0.34 | -0.05 | 0.71 | 2.46 | 1.58 | 1.90 | -0.43 | 0.15 | -0.12 | 1.223 | 0.810 | 76.31 | 13.7 |
| 9.4 | 0.54 | 0.98 | 1.27 | 0.44 | 0.13 | 0.64 | 2.10 | 1.64 | 1.58 | -0.36 | 0.10 | -0.07 | 1.211 | 0.732 | 69.70 | 12.3 |
| 9.5 | 0.67 | 1.07 | 1.86 | 0.47 | 0.04 | 0.66 | 1.89 | 1.56 | 1.83 | -0.28 | 0.14 | 0.02 | 1.290 | 0.681 | 65.58 | 11.5 |
| 9.6 | 0.53 | 0.85 | 1.63 | 0.46 | 0.12 | 0.56 | 1.95 | 1.64 | 2.19 | -0.19 | 0.20 | 0.05 | 1.260 | 0.764 | 74.36 | 13.0 |
| 9.7 | 0.68 | 0.87 | 1.44 | 0.46 | -0.01 | 0.60 | 1.60 | 1.40 | 2.41 | -0.15 | 0.21 | 0.13 | 1.237 | 0.728 | 71.61 | 11.8 |
| 9.8 | 0.62 | 0.88 | 0.98 | 0.50 | -0.13 | 0.46 | 1.73 | 1.25 | 2.20 | -0.07 | 0.14 | 0.15 | 1.172 | 0.738 | 73.30 | 12.0 |
| 9.9 | 0.65 | 1.12 | 1.29 | 0.47 | 0.03 | 0.43 | 1.55 | 1.28 | 2.00 | 0.04 | 0.13 | 0.11 | 1.210 | 0.665 | 66.76 | 10.3 |
| 10.0 | 0.68 | 1.03 | 1.43 | 0.42 | 0.03 | 0.48 | 1.53 | 1.30 | 2.56 | 0.20 | 0.24 | 0.25 | 1.250 | 0.720 | 72.95 | 11.2 |
| 10.1 | 0.61 | 1.03 | 0.98 | 0.30 | -0.02 | 0.41 | 1.51 | 1.24 | 2.68 | 0.23 | 0.27 | 0.32 | 1.202 | 0.754 | 77.19 | 11.4 |
| 10.2 | 0.49 | 1.06 | 0.29 | 0.16 | -0.24 | 0.20 | 1.27 | 1.15 | 2.61 | 0.22 | 0.22 | 0.33 | 1.095 | 0.765 | 79.07 | 11.7 |
| 10.3 | 0.69 | 1.19 | 0.02 | 0.08 | -0.21 | 0.11 | 1.14 | 1.19 | 1.83 | 0.16 | 0.03 | 0.24 | 1.038 | 0.669 | 69.83 | 10.6 |
| 10.4 | 0.70 | 1.09 | 0.26 | 0.06 | -0.09 | -0.02 | 1.13 | 1.17 | 1.47 | 0.13 | 0.02 | 0.13 | 1.028 | 0.609 | 64.23 | 8.9 |
| 10.5 | 0.72 | 1.25 | 0.64 | 0.01 | -0.04 | 0.11 | 1.14 | 1.20 | 1.48 | 0.04 | 0.04 | 0.04 | 1.098 | 0.580 | 61.71 | 7.7 |
| 10.6 | 0.72 | 1.16 | 0.41 | 0.05 | -0.06 | 0.14 | 1.07 | 1.30 | 1.53 | 0.02 | 0.06 | 0.03 | 1.065 | 0.611 | 65.63 | 8.7 |
| 10.7 | 0.75 | 1.08 | 0.48 | 0.03 | -0.07 | 0.18 | 1.06 | 1.31 | 1.26 | 0.00 | 0.05 | 0.06 | 1.049 | 0.577 | 62.56 | 8.0 |
| 10.8 | 0.69 | 0.89 | 0.56 | 0.07 | -0.08 | 0.15 | 0.93 | 1.22 | 1.19 | -0.01 | 0.04 | 0.12 | 1.009 | 0.553 | 60.52 | 7.3 |
| 10.9 | 0.86 | 1.00 | 0.72 | 0.06 | -0.08 | 0.10 | 0.79 | 0.96 | 0.95 | -0.01 | 0.04 | 0.08 | 1.025 | 0.438 | 48.37 | 4.7 |
| 11.0 | 0.88 | 1.11 | 0.82 | 0.08 | -0.09 | 0.06 | 0.90 | 1.04 | 1.10 | 0.00 | 0.02 | 0.04 | 1.076 | 0.470 | 52.44 | 5.1 |
| 11.1 | 0.82 | 1.10 | 0.85 | 0.09 | -0.03 | 0.14 | 0.81 | 1.05 | 1.09 | 0.00 | 0.02 | 0.03 | 1.065 | 0.460 | 51.76 | 5.0 |
| 11.2 | 0.88 | 1.15 | 0.90 | 0.06 | -0.04 | 0.11 | 0.70 | 1.01 | 1.09 | 0.02 | 0.05 | 0.05 | 1.079 | 0.433 | 49.20 | 4.4 |
| 11.3 | 0.99 | 1.16 | 0.94 | 0.04 | -0.03 | 0.11 | 0.62 | 1.05 | 1.12 | 0.00 | 0.03 | 0.06 | 1.099 | 0.422 | 48.39 | 4.2 |
| 11.4 | 1.12 | 1.14 | 0.89 | 0.05 | -0.02 | 0.07 | 0.63 | 0.98 | 1.10 | -0.03 | 0.06 | 0.03 | 1.104 | 0.410 | 47.34 | 4.1 |
| 11.5 | 1.16 | 1.23 | 0.84 | 0.06 | -0.03 | 0.11 | 0.64 | 1.03 | 1.03 | -0.07 | 0.06 | 0.00 | 1.113 | 0.404 | 47.06 | 4.1 |
| 11.6 | 1.17 | 1.11 | 0.80 | 0.15 | -0.04 | 0.14 | 0.64 | 1.04 | 0.97 | -0.05 | 0.10 | 0.01 | 1.091 | 0.405 | 47.61 | 4.2 |
| 11.7 | 1.32 | 1.17 | 0.91 | 0.15 | -0.06 | 0.13 | 0.67 | 1.07 | 0.89 | 0.00 | 0.10 | 0.04 | 1.132 | 0.388 | 46.02 | 3.9 |
| 11.8 | 1.33 | 1.09 | 0.99 | 0.13 | -0.11 | 0.10 | 0.82 | 1.02 | 0.85 | 0.05 | 0.14 | 0.03 | 1.136 | 0.394 | 47.15 | 3.9 |
| 11.9 | 1.29 | 1.07 | 1.04 | 0.10 | -0.10 | 0.09 | 0.74 | 0.90 | 0.82 | 0.02 | 0.10 | 0.03 | 1.126 | 0.364 | 43.94 | 3.4 |
| 12.0 | 1.28 | 1.11 | 1.06 | 0.12 | -0.17 | 0.10 | 0.90 | 1.05 | 0.93 | 0.10 | 0.14 | -0.01 | 1.152 | 0.417 | 50.73 | 4.4 |
| 12.1 | 1.19 | 0.96 | 1.04 | 0.04 | -0.18 | 0.12 | 0.81 | 0.91 | 0.87 | 0.09 | 0.08 | 0.01 | 1.103 | 0.391 | 47.99 | 3.9 |
| 12.2 | 1.21 | 1.05 | 1.05 | 0.01 | -0.21 | 0.11 | 0.63 | 0.64 | 0.75 | 0.06 | 0.01 | 0.01 | 1.094 | 0.307 | 37.98 | 2.5 |
| 12.3 | 1.38 | 1.36 | 1.18 | 0.00 | -0.16 | 0.14 | 0.65 | 0.66 | 0.72 | 0.03 | -0.01 | -0.01 | 1.177 | 0.286 | 35.67 | 2.5 |
| 12.4 | 1.39 | 1.39 | 1.24 | 0.04 | -0.15 | 0.14 | 0.72 | 0.89 | 0.76 | 0.03 | -0.01 | 0.02 | 1.205 | 0.328 | 41.23 | 3.1 |
| 12.5 | 1.39 | 1.36 | 1.31 | 0.01 | -0.13 | 0.13 | 0.78 | 0.97 | 0.81 | 0.03 | -0.01 | -0.02 | 1.215 | 0.352 | 44.55 | 3.4 |
| 12.6 | 1.32 | 1.13 | 1.24 | 0.00 | -0.17 | 0.16 | 0.80 | 1.04 | 0.88 | 0.03 | -0.02 | 0.00 | 1.174 | 0.386 | 49.30 | 3.8 |
| 12.7 | 1.37 | 1.07 | 1.26 | 0.00 | -0.16 | 0.16 | 0.69 | 0.88 | 0.84 | -0.01 | -0.04 | 0.03 | 1.163 | 0.344 | 44.31 | 3.2 |
| 12.8 | 1.39 | 1.17 | 1.30 | 0.04 | -0.16 | 0.14 | 0.78 | 0.78 | 0.78 | 0.02 | -0.06 | 0.04 | 1.182 | 0.331 | 42.99 | 3.0 |
| 12.9 | 1.43 | 1.20 | 1.46 | 0.01 | -0.18 | 0.17 | 0.72 | 0.83 | 0.84 | 0.04 | -0.08 | 0.00 | 1.212 | 0.328 | 42.91 | 3.2 |
| 13.0 | 1.37 | 1.11 | 1.37 | 0.01 | -0.13 | 0.20 | 0.76 | 0.78 | 0.98 | 0.00 | -0.10 | 0.06 | 1.187 | 0.353 | 46.56 | 3.4 |
| 13.1 | 1.42 | 1.15 | 1.28 | -0.01 | -0.19 | 0.13 | 0.70 | 0.73 | 0.97 | 0.01 | -0.09 | 0.07 | 1.184 | 0.338 | 44.93 | 3.1 |
| 13.2 | 1.45 | 1.21 | 1.28 | -0.01 | -0.14 | 0.15 | 0.68 | 0.65 | 0.93 | -0.02 | -0.19 | 0.05 | 1.189 | 0.317 | 42.37 | 2.9 |
| 13.3 | 1.40 | 1.14 | 1.13 | -0.02 | -0.03 | 0.18 | 0.68 | 0.64 | 0.89 | -0.01 | -0.16 | 0.03 | 1.151 | 0.319 | 42.95 | 2.7 |
| 13.4 | 1.56 | 1.25 | 1.31 | 0.02 | -0.09 | 0.21 | 0.58 | 0.52 | 0.77 | -0.05 | -0.12 | 0.06 | 1.200 | 0.259 | 35.19 | 2.3 |
| 13.5 | 1.64 | 1.40 | 1.31 | 0.00 | -0.08 | 0.20 | 0.70 | 0.49 | 0.87 | -0.02 | -0.16 | 0.13 | 1.237 | 0.278 | 37.98 | 2.7 |
| 13.6 | 1.67 | 1.50 | 1.32 | 0.01 | -0.04 | 0.16 | 0.71 | 0.53 | 0.71 | -0.05 | -0.16 | 0.11 | 1.249 | 0.259 | 35.64 | 2.6 |
| 13.7 | 1.74 | 1.59 | 1.52 | 0.04 | -0.05 | 0.16 | 0.78 | 0.64 | 0.74 | -0.05 | -0.17 | 0.12 | 1.301 | 0.276 | 38.33 | 3.2 |
| 13.8 | 1.63 | 1.49 | 1.40 | 0.06 | 0.02 | 0.14 | 0.85 | 0.62 | 0.91 | -0.03 | -0.20 | 0.14 | 1.267 | 0.312 | 43.66 | 3.3 |
| 13.9 | 1.65 | 1.57 | 1.39 | 0.04 | 0.08 | 0.15 | 0.71 | 0.54 | 0.70 | -0.01 | -0.13 | 0.12 | 1.265 | 0.257 | 36.16 | 2.7 |
| 14.0 | 1.78 | 1.67 | 1.52 | 0.05 | 0.06 | 0.12 | 0.85 | 0.64 | 0.82 | -0.05 | -0.14 | 0.16 | 1.320 | 0.291 | 41.29 | 3.5 |
| 14.1 | 1.77 | 1.67 | 1.52 | 0.08 | 0.10 | 0.10 | 0.97 | 0.74 | 0.83 | -0.01 | -0.10 | 0.14 | 1.326 | 0.320 | 45.68 | 3.8 |
| 14.2 | 1.66 | 1.61 | 1.49 | 0.05 | 0.10 | 0.13 | 0.95 | 0.73 | 0.81 | -0.01 | -0.04 | 0.11 | 1.299 | 0.319 | 45.86 | 3.6 |
| 14.3 | 1.74 | 1.71 | 1.69 | 0.08 | 0.06 | 0.18 | 0.91 | 0.68 | 0.71 | -0.01 | 0.00 | 0.11 | 1.340 | 0.287 | 41.56 | 3.6 |
| 14.4 | 1.77 | 1.79 | 1.80 | 0.09 | 0.05 | 0.20 | 1.04 | 0.79 | 0.98 | 0.04 | -0.04 | 0.19 | 1.379 | 0.340 | 49.58 | 4.5 |
| 14.5 | 1.67 | 1.74 | 1.70 | 0.05 | 0.07 | 0.16 | 0.99 | 0.80 | 0.99 | 0.08 | 0.03 | 0.22 | 1.349 | 0.344 | 50.49 | 4.3 |
| 14.6 | 1.74 | 1.84 | 1.73 | -0.02 | 0.03 | 0.18 | 0.98 | 0.79 | 1.04 | 0.06 | 0.01 | 0.24 | 1.373 | 0.341 | 50.48 | 4.5 |
| 14.7 | 1.79 | 1.91 | 1.76 | -0.03 | 0.00 | 0.15 | 0.98 | 0.94 | 1.09 | 0.03 | 0.07 | 0.32 | 1.395 | 0.360 | 53.57 | 4.9 |
| 14.8 | 1.77 | 1.82 | 1.65 | -0.06 | -0.08 | 0.04 | 1.12 | 1.01 | 1.14 | 0.01 | 0.05 | 0.30 | 1.379 | 0.395 | 59.25 | 5.2 |
| 14.9 | 1.75 | 1.81 | 1.74 | -0.04 | -0.09 | 0.05 | 1.17 | 1.09 | 1.22 | -0.07 | -0.03 | 0.30 | 1.392 | 0.416 | 62.87 | 5.6 |
| 15.0 | 1.69 | 1.76 | 1.60 | -0.01 | -0.10 | 0.00 | 1.19 | 1.13 | 1.29 | -0.08 | -0.07 | 0.34 | 1.370 | 0.439 | 66.79 | 5.7 |
| 15.1 | 1.70 | 1.60 | 1.46 | 0.07 | -0.01 | -0.10 | 1.21 | 1.12 | 1.29 | -0.07 | -0.09 | 0.31 | 1.338 | 0.452 | 69.14 | 5.8 |
| 15.2 | 1.65 | 1.63 | 1.50 | 0.06 | -0.01 | -0.11 | 1.27 | 1.13 | 1.32 | -0.01 | -0.07 | 0.31 | 1.344 | 0.462 | 71.10 | 6.0 |
| 15.3 | 1.61 | 1.62 | 1.46 | 0.01 | -0.04 | -0.16 | 1.27 | 1.08 | 1.22 | -0.04 | -0.06 | 0.23 | 1.327 | 0.448 | 69.47 | 5.6 |
| 15.4 | 1.56 | 1.71 | 1.58 | 0.04 | -0.01 | -0.12 | 1.26 | 1.13 | 1.23 | -0.08 | -0.07 | 0.18 | 1.348 | 0.448 | 69.90 | 5.7 |
| 15.5 | 1.59 | 1.64 | 1.44 | 0.04 | 0.04 | -0.17 | 1.19 | 1.08 | 1.28 | 0.01 | -0.05 | 0.14 | 1.324 | 0.446 | 70.10 | 5.6 |
| 16.0 | 1.42 | 1.72 | 1.48 | 0.04 | -0.01 | -0.07 | 1.33 | 1.24 | 1.29 | 0.02 | -0.10 | 0.12 | 1.332 | 0.484 | 78.41 | 6.1 |
| 16.5 | 1.41 | 1.55 | 1.36 | 0.05 | 0.07 | -0.13 | 1.29 | 1.56 | 1.42 | -0.04 | -0.12 | 0.21 | 1.316 | 0.541 | 90.48 | 7.0 |
| 17.0 | 1.44 | 1.33 | 1.15 | 0.07 | -0.02 | -0.27 | 1.33 | 1.45 | 1.47 | 0.07 | -0.02 | 0.00 | 1.271 | 0.559 | 96.25 | 7.3 |
| 17.5 | 1.36 | 1.30 | 1.13 | 0.03 | 0.04 | -0.18 | 1.54 | 1.46 | 1.37 | -0.05 | -0.10 | -0.04 | 1.264 | 0.576 | 102.20 | 7.4 |
| 18.0 | 1.30 | 1.17 | 1.24 | 0.04 | 0.07 | -0.12 | 1.52 | 1.44 | 1.39 | 0.02 | -0.03 | -0.09 | 1.254 | 0.578 | 105.51 | 7.4 |
| 18.5 | 1.04 | 1.08 | 1.03 | 0.04 | 0.09 | -0.05 | 1.66 | 1.36 | 1.51 | 0.04 | -0.03 | -0.22 | 1.202 | 0.628 | 117.69 | 8.3 |
| 19.0 | 0.83 | 1.06 | 0.94 | -0.06 | 0.06 | -0.03 | 1.48 | 1.30 | 1.47 | 0.06 | -0.03 | -0.10 | 1.151 | 0.616 | 118.61 | 8.1 |
| 19.5 | 0.83 | 1.00 | 0.78 | -0.01 | 0.09 | 0.04 | 1.49 | 1.31 | 1.52 | 0.00 | -0.02 | -0.03 | 1.130 | 0.637 | 125.94 | 8.6 |
| 20.0 | 0.65 | 0.87 | 0.62 | 0.04 | 0.15 | 0.08 | 1.37 | 1.39 | 1.22 | -0.01 | 0.09 | -0.04 | 1.054 | 0.630 | 127.75 | 8.9 |
| 20.5 | 0.65 | 0.86 | 0.75 | 0.04 | 0.04 | 0.12 | 1.20 | 1.42 | 1.21 | 0.05 | 0.08 | 0.05 | 1.057 | 0.603 | 125.35 | 8.1 |
| 21.0 | 0.60 | 0.68 | 0.55 | -0.02 | 0.02 | -0.01 | 1.17 | 1.29 | 1.16 | 0.04 | 0.13 | 0.08 | 0.990 | 0.610 | 129.77 | 8.6 |
| 21.5 | 0.57 | 0.65 | 0.59 | -0.02 | -0.01 | -0.02 | 1.13 | 1.24 | 1.11 | 0.02 | 0.09 | 0.00 | 0.977 | 0.593 | 129.24 | 8.3 |
| 22.0 | 0.46 | 0.51 | 0.48 | -0.02 | -0.07 | -0.04 | 1.02 | 1.19 | 1.06 | 0.01 | 0.05 | 0.01 | 0.917 | 0.595 | 132.62 | 9.0 |
| 22.5 | 0.53 | 0.52 | 0.46 | 0.00 | -0.05 | -0.06 | 0.92 | 1.13 | 1.02 | 0.01 | 0.02 | -0.03 | 0.907 | 0.564 | 128.52 | 8.3 |
| 23.0 | 0.50 | 0.47 | 0.41 | 0.02 | -0.05 | -0.01 | 0.91 | 1.07 | 0.89 | 0.02 | 0.01 | -0.03 | 0.872 | 0.549 | 127.94 | 8.4 |
| 23.5 | 0.48 | 0.32 | 0.41 | -0.01 | -0.03 | 0.01 | 0.85 | 0.97 | 0.78 | 0.01 | 0.03 | -0.04 | 0.825 | 0.526 | 125.27 | 8.5 |
| 24.0 | 0.49 | 0.36 | 0.45 | 0.00 | -0.04 | 0.03 | 0.76 | 0.86 | 0.71 | 0.02 | 0.01 | 0.01 | 0.813 | 0.477 | 116.13 | 7.5 |
| 24.5 | 0.50 | 0.39 | 0.50 | -0.02 | -0.02 | 0.01 | 0.80 | 0.81 | 0.72 | 0.02 | -0.01 | 0.00 | 0.828 | 0.470 | 116.79 | 7.1 |
| 25.0 | 0.45 | 0.37 | 0.52 | -0.01 | -0.01 | 0.02 | 0.71 | 0.72 | 0.64 | -0.02 | 0.01 | -0.03 | 0.795 | 0.433 | 109.66 | 6.8 |

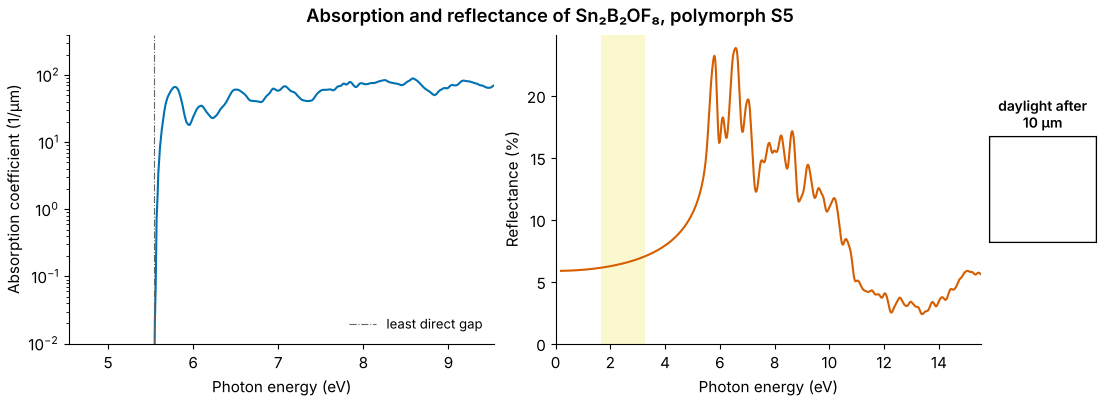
The absorption coefficient of the mean permittivity (left), and the reflectance face on as a mean over polarisations, smoothed by 0.05 eV (middle), moved up by 0.73 eV to HSE06's gap. Yellow marks the visible range. The square is the colour of daylight after 10 µm of the crystal, with no loss to reflection.

Daylight that has passed 10 µm of the crystal has the CIELAB coordinates L* 100, a* 0, b* 0, which is colourless. With no shift it has L* 100, a* 0, b* 0, which is colourless. Daylight and the eye are the CIE's standards, D65 and the observer of 1931.

These are the most prominent peaks of the mean ε₂ between bands below 16 eV, after smoothing by 0.1 eV. The shares are those of the transitions within 0.25 eV of each, by the shells on which they start and end.

| Energy (eV) | ε₂ | Largest shares |
| --- | --- | --- |
| 5.76 | 3.35 | Sn s → Sn p 27% and F p → Sn p 25% |
| 6.50 | 3.13 | F p → Sn p 27% and Sn s → Sn p 25% |
| 7.00 | 3.06 | F p → Sn p 28%, Sn s → Sn p 24% and O p → Sn p 9% |
| 7.78 | 3.10 | F p → Sn p 31%, Sn s → Sn p 23% and O p → Sn p 9% |
| 9.14 | 2.23 | F p → Sn p 47%, F p → F p 10% and Sn s → Sn p 9% |

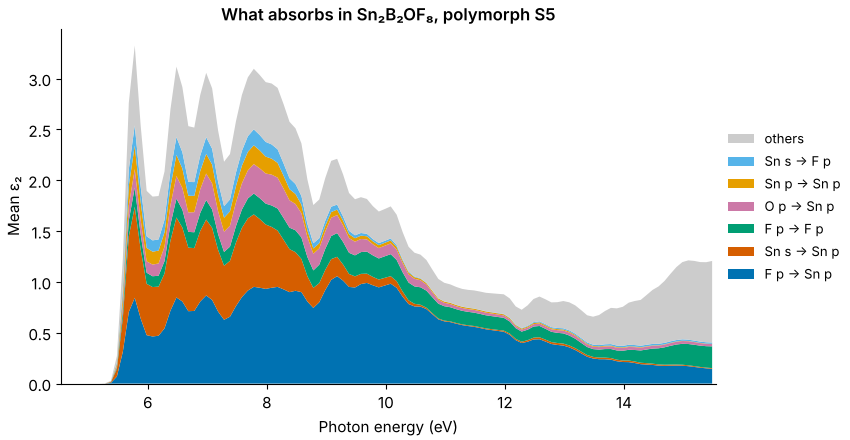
The mean ε₂, moved up by 0.73 eV to HSE06's gap, smoothed by 0.1 eV and split by the shells on which its transitions start and end. The shares are those at the coarser mesh's points, by the states' weights in the atoms' spheres.

#### Energy loss and films

A fast electron loses energy in proportion to −Im(1/ε), which peaks at a plasmon, where ε₁ passes through zero. A peak at which ε₁ stays far from zero comes from transitions between bands, and the main plasmon can lie above the range shown. Local fields, which are left out, move such peaks, and transitions above 30 eV count here only by their static part. The curve is highest near the end of its range, and isn't reliable there, since local fields can damp such a rise strongly and the calculated bands are running out.

A free-standing film of thickness d passes the share |(1 − r²) e^(iδ) / (1 − r² e^(2iδ))|² of the light, with r = (√ε − 1)/(√ε + 1) and δ = 2π √ε d/λ. The table gives it in %, for the mean permittivity.

| Wavelength (nm) | 50 nm | 200 nm | 1000 nm |
| --- | --- | --- | --- |
| 193 | 6.5 | 0.0 | 0.0 |
| 248 | 83.6 | 88.3 | 88.3 |
| 355 | 74.8 | 99.4 | 88.8 |
| 405 | 77.0 | 82.1 | 76.5 |
| 486 | 81.0 | 79.2 | 98.8 |
| 589 | 85.3 | 95.5 | 82.4 |
| 656 | 87.4 | 99.9 | 98.7 |
| 1064 | 94.4 | 81.0 | 97.6 |
| 1550 | 97.2 | 79.8 | 96.5 |
| 2500 | 98.9 | 87.5 | 84.5 |

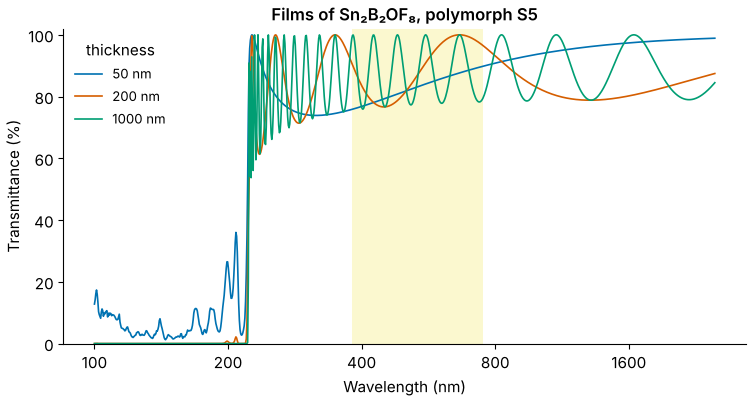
The transmittance of free-standing films of fine grains, with their interference fringes, moved up by 0.73 eV to HSE06's gap. Yellow marks the visible range.

#### Refractive index

Under the gap the principal indices are the roots of the tensor's eigenvalues, and the birefringence is the greatest less the least. The lattice's part, which lowers the index in the infrared, is left out.

| Wavelength (nm) | Least | Middle | Greatest | Mean | Birefringence |
| --- | --- | --- | --- | --- | --- |
| 248 | 1.838 | 1.877 | 2.159 | 1.958 | 0.322 |
| 355 | 1.703 | 1.709 | 1.799 | 1.737 | 0.096 |
| 405 | 1.682 | 1.686 | 1.761 | 1.710 | 0.079 |
| 486 | 1.663 | 1.664 | 1.728 | 1.685 | 0.065 |
| 589 | 1.649 | 1.650 | 1.707 | 1.669 | 0.058 |
| 656 | 1.644 | 1.645 | 1.699 | 1.663 | 0.056 |
| 1064 | 1.630 | 1.632 | 1.680 | 1.648 | 0.050 |
| 1550 | 1.626 | 1.628 | 1.674 | 1.643 | 0.048 |
| 2500 | 1.624 | 1.626 | 1.671 | 1.640 | 0.048 |
| 5000 | 1.622 | 1.625 | 1.670 | 1.639 | 0.047 |

The Abbe number is (n₅₈₉ − 1)/(n₄₈₆ − n₆₅₆) = 0.6690/0.02230 = 30. Infrared phonons and excitons, which are missing, would both lower it.

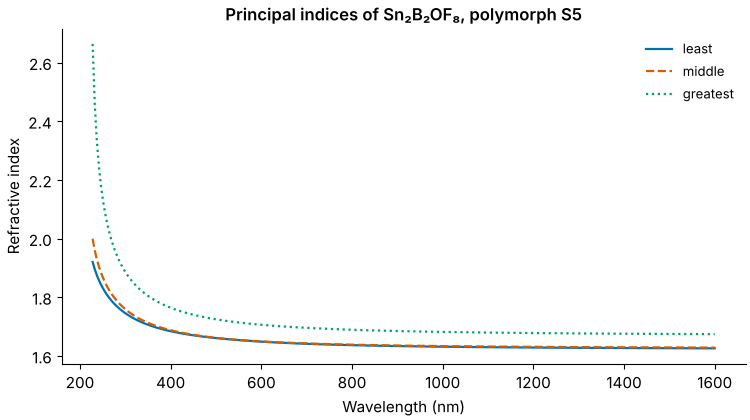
The three principal refractive indices where the crystal doesn't absorb by direct transitions, moved up by 0.73 eV to HSE06's gap. The lattice's part is left out.

Up to 4.16 eV the mean permittivity fits Sellmeier's form n² = 1.7306 + 0.9558 λ²/(λ² − 0.03267), with λ in µm, and misses by 4.6e-04 as a root mean square. From it come the group index, n − λ dn/dλ, and the dispersion of the group velocity, λ³/(2πc²) d²n/dλ². The lattice's part, which turns the dispersion negative in the infrared, is left out.

| Wavelength (nm) | Index | Group index | Dispersion (fs²/mm) |
| --- | --- | --- | --- |
| 355 | 1.738 | 1.998 | 694 |
| 405 | 1.710 | 1.884 | 485 |
| 486 | 1.685 | 1.791 | 326 |
| 589 | 1.669 | 1.735 | 231 |
| 656 | 1.663 | 1.714 | 196 |
| 1064 | 1.648 | 1.665 | 104 |
| 1550 | 1.643 | 1.651 | 68 |
| 2500 | 1.641 | 1.644 | 41 |

#### Excitons

The gap is indirect, so this is the exciton between the two band edges, and not the one that light makes directly. The band structure's run gave the edges' curvatures along x, y and z, as inverse masses in units of the free electron's: 0.231, 0.388, 1.155 for holes and 1.008, 0.572, 0.892 for electrons. Their means are 0.591 and 0.824, so the reduced mass is μ = 1/(0.591 + 0.824) = 0.707. With the electronic permittivity ε = 2.69, the hydrogen model binds an exciton by 13.606 eV × μ/ε² = 1333 meV, at a radius of 0.529 Å × ε/μ = 2.0 Å. That radius is under 8 Å, the least at which the model is trusted here, so the number only says that the exciton is tightly bound.

#### Error bars

Each value was found again from the coarser mesh's spectrum, and with the gap raised by its own error bar. Its error bar is the root of the sum of the two changes' squares. That covers the sampling of the Brillouin zone alone. The last column has each value with r²SCAN+rVV10's own gap, and so shows how much it hangs on the functional. Neither covers excitons, local fields or the lattice's motion.

|  | Finer mesh | Coarser mesh | Gap raised by its error bar | ± | With no shift |
| --- | --- | --- | --- | --- | --- |
| Mean electronic permittivity after the shift | 2.686 | 2.686 | 2.685 | 0.001 | 2.823 |
| Least principal permittivity | 2.631 | 2.632 | 2.630 | 0.001 | 2.759 |
| Greatest principal permittivity | 2.786 | 2.786 | 2.785 | 0.001 | 2.945 |
| Mean index at 589 nm | 1.6690 | 1.6689 | 1.6686 | 0.0004 | 1.7214 |
| Birefringence at 589 nm without local fields | 0.0580 | 0.0579 | 0.0579 | 0.0001 | 0.0750 |
| Abbe number | 30.0 | 30.0 | 30.1 | 0.1 | 22.8 |
| Energy at which absorption first reaches 1 per µm (eV) | 5.575 | 5.567 | 5.583 | 0.012 | 4.848 |
| Absorption 0.5 eV above the least direct gap (1/µm) | 30.77 | 33.62 | 30.70 | 2.85 | 26.93 |
| Absorption 1 eV above the least direct gap (1/µm) | 59.63 | 54.60 | 59.66 | 5.03 | 52.69 |
| Reflectance at 589 nm (%) | 6.28 | 6.28 | 6.28 | 0.01 | 7.03 |

The error bar of HSE06's gaps is the 0.0058 eV between its two meshes, and covers the mesh alone.

#### Limits

The least gap is 0.11 eV under the least direct one, and absorption between the two, which needs a phonon, is left out.

The shift rests on HSE06. Another hybrid can give another gap, which the error bars don't cover.

The exciton's radius is too small for the hydrogen model, so its binding is only a rough size.

Local fields differ between the axes, so they can change the birefringence by far more than its error bar here. A self-consistent response to a field includes them, and this spectrum doesn't.



Further known sources of error: the limited number of empty bands.

## Carrier masses

The bands are VASP's, in r²SCAN, with a Hubbard U where the polymorph has one.

### Carrier masses of Sn2B2OF8 (S5)

State S7 stands for the polymorph. Values are also given for S5, which has no share of its own.

### Ordering S7

#### The bands

The cell, in Å, is the one relaxed in r²SCAN+rVV10, with 26 atoms. Tensors below are in its Cartesian frame, directions in square brackets are the nearest short multiples of its vectors, within 8°, and k-points are fractions of its reciprocal vectors.

```
    4.5426    -0.0548    -0.0440
    0.6449     6.4900    -0.0406
    0.7522     0.5923    11.1000
```

The density was found in r²SCAN without spin–orbit coupling, in VASP, with plane waves to 500 eV on a 6×4×3 mesh. rVV10, which serves the forces, is left out.

VASP printed these iterations, with the energy, its change and the residuals:

```
       N       E                     dE             d eps       ncg     rms          rms(c)
DAV:   1    -0.260578201818E+03   -0.26058E+03   -0.52663E+00 17043   0.240E+01    0.173E+00
DAV:   2    -0.260581049540E+03   -0.28477E-02   -0.50360E-01 17214   0.741E+00    0.963E-01
DAV:   3    -0.260599874261E+03   -0.18825E-01   -0.16112E-01 18087   0.354E+00    0.561E-01
DAV:   4    -0.260601112724E+03   -0.12385E-02   -0.17475E-02 18096   0.166E+00    0.310E-01
DAV:   5    -0.260604042280E+03   -0.29296E-02   -0.12500E-02 15477   0.716E-01    0.799E-02
DAV:   6    -0.260604058029E+03   -0.15749E-04   -0.14324E-03 13803   0.373E-01    0.374E-02
DAV:   7    -0.260604139522E+03   -0.81493E-04   -0.43617E-04  9780   0.151E-01    0.182E-02
DAV:   8    -0.260604127634E+03    0.11888E-04   -0.81684E-05  7890   0.152E-01    0.670E-03
DAV:   9    -0.260604114899E+03    0.12735E-04   -0.46838E-05  7062   0.131E-01    0.504E-03
DAV:  10    -0.260604116629E+03   -0.17299E-05   -0.28464E-05  6495   0.115E-01
   1 F= -.26060412E+03 E0= -.26060412E+03  d E =-.249809E-22
```

Transport needs the bands' slopes within a few kT of each edge, which a uniform mesh smooths over where a valley is narrow. So the levels were found on a 10×6×4 mesh, and its spacing was then halved, up to three times, wherever a band bends sharply near an edge. That gave 393 distinct k-points, 124 of them on the uniform mesh. 4 valence and 5 conduction bands come within 1.2 eV of the edges, and BoltzTraP2 fitted each by a Fourier series that reaches 83 Å in real space. The density, the levels and the fit took 1190 s on 60 CPUs (Intel Xeon).

These are the levels in eV that VASP returned at the 160 k-points that come nearest to either edge, with the nearest first. V1 is the highest valence level and C1 the lowest conduction level.

| k | V3 | V2 | V1 | C1 | C2 | C3 |
| --- | --- | --- | --- | --- | --- | --- |
| (0, 0.5, 0.5) | −0.0368 | 0.2676 | 1.0528 | 5.9015 | 6.3081 | 6.6476 |
| (0, 0.333, −0.375) | −0.0923 | 0.3502 | 1.0498 | 5.9237 | 6.2853 | 6.8317 |
| (0, 0, 0) | −0.0338 | 0.4438 | 1.0491 | 6.0114 | 6.4666 | 6.8896 |
| (0, 0.25, −0.25) | −0.0632 | 0.3831 | 1.0487 | 5.9562 | 6.2897 | 6.9637 |
| (0.05, 0.5, 0.5) | −0.0265 | 0.2729 | 1.0487 | 5.9059 | 6.3130 | 6.6590 |
| (0, 0.417, −0.375) | −0.0324 | 0.2894 | 1.0485 | 5.9138 | 6.2836 | 6.7067 |
| (0.4, −0.083, −0.125) | 0.3213 | 0.7778 | 0.9294 | 5.7794 | 6.3658 | 6.4234 |
| (0.4, −0.167, 0) | 0.2914 | 0.7892 | 0.9039 | 5.7803 | 6.3665 | 6.4867 |
| (0.05, −0.333, 0.375) | −0.0591 | 0.3454 | 1.0468 | 5.9202 | 6.2869 | 6.8273 |
| (0.35, −0.167, 0) | 0.2796 | 0.7372 | 0.9112 | 5.7823 | 6.4283 | 6.5444 |
| (0.05, 0, 0) | −0.0179 | 0.4464 | 1.0451 | 6.0086 | 6.4669 | 6.8835 |
| (0.05, −0.25, 0.25) | −0.0347 | 0.3846 | 1.0450 | 5.9457 | 6.2931 | 6.9644 |
| (0, 0.167, −0.125) | −0.0313 | 0.4165 | 1.0449 | 5.9892 | 6.3371 | 6.9578 |
| (0, 0.417, 0.5) | −0.0945 | 0.3246 | 1.0448 | 5.9060 | 6.3019 | 6.6914 |
| (0.05, 0.417, −0.375) | −0.0274 | 0.2939 | 1.0448 | 5.9262 | 6.2864 | 6.7266 |
| (0.05, 0.333, −0.375) | −0.0982 | 0.3610 | 1.0446 | 5.9321 | 6.2937 | 6.8527 |
| (0.05, 0.25, −0.25) | −0.0626 | 0.3869 | 1.0438 | 5.9682 | 6.2951 | 6.9572 |
| (0.05, −0.417, 0.375) | −0.0148 | 0.2941 | 1.0438 | 5.9094 | 6.2913 | 6.7080 |
| (0.05, −0.417, 0.5) | −0.0603 | 0.3143 | 1.0426 | 5.9115 | 6.3016 | 6.6963 |
| (0, 0.167, −0.25) | −0.1148 | 0.4441 | 1.0423 | 5.9842 | 6.3546 | 6.9758 |
| (0.05, −0.167, 0.125) | −0.0072 | 0.4205 | 1.0411 | 5.9747 | 6.3433 | 6.9593 |
| (0.05, 0.167, −0.125) | −0.0250 | 0.4175 | 1.0402 | 6.0017 | 6.3368 | 6.9475 |
| (0, 0.083, 0) | −0.0291 | 0.4506 | 1.0396 | 6.0136 | 6.4100 | 6.9200 |
| (0.05, −0.167, 0.25) | −0.0888 | 0.4479 | 1.0393 | 5.9798 | 6.3498 | 6.9636 |
| (0.05, 0.417, 0.5) | −0.1034 | 0.3421 | 1.0391 | 5.9085 | 6.3121 | 6.7075 |
| (0.4, −0.083, 0) | 0.2992 | 0.7927 | 0.9253 | 5.7894 | 6.3013 | 6.4517 |
| (0.05, 0.167, −0.25) | −0.1105 | 0.4454 | 1.0377 | 5.9860 | 6.3653 | 6.9731 |
| (0, 0.333, −0.25) | −0.0186 | 0.3424 | 1.0375 | 5.9453 | 6.2478 | 6.8673 |
| (0.1, 0.5, 0.5) | 0.0031 | 0.2900 | 1.0366 | 5.9178 | 6.3265 | 6.6917 |
| (0.05, −0.083, 0) | −0.0078 | 0.4524 | 1.0359 | 5.9987 | 6.4200 | 6.9215 |
| (0.1, −0.333, 0.375) | −0.0033 | 0.3492 | 1.0353 | 5.9210 | 6.2985 | 6.8398 |
| (0.05, 0.083, 0) | −0.0197 | 0.4539 | 1.0349 | 6.0242 | 6.4020 | 6.9080 |
| (0.35, −0.083, 0) | 0.2839 | 0.7352 | 0.9353 | 5.7929 | 6.3858 | 6.5094 |
| (0, 0.25, −0.375) | −0.1669 | 0.4391 | 1.0345 | 5.9535 | 6.3078 | 6.9792 |
| (0.05, 0.333, −0.25) | −0.0141 | 0.3436 | 1.0338 | 5.9636 | 6.2486 | 6.8930 |
| (0.1, 0, 0) | 0.0265 | 0.4557 | 1.0334 | 5.9992 | 6.4660 | 6.8633 |
| (0.4, −0.167, −0.125) | 0.3061 | 0.7916 | 0.8962 | 5.7945 | 6.3744 | 6.4817 |
| (0.1, 0.417, −0.375) | −0.0003 | 0.3084 | 1.0330 | 5.9451 | 6.2970 | 6.7643 |
| (0.1, −0.25, 0.25) | 0.0185 | 0.3934 | 1.0327 | 5.9358 | 6.3057 | 6.9534 |
| (0.1, −0.417, 0.5) | −0.0055 | 0.3137 | 1.0324 | 5.9242 | 6.3103 | 6.7219 |
| (0.05, −0.25, 0.375) | −0.1350 | 0.4369 | 1.0323 | 5.9532 | 6.3015 | 6.9657 |
| (0.1, 0.333, −0.375) | −0.0756 | 0.3778 | 1.0323 | 5.9437 | 6.3097 | 6.8839 |
| (0.05, −0.333, 0.25) | 0.0023 | 0.3478 | 1.0322 | 5.9325 | 6.2578 | 6.8587 |
| (0.1, 0.25, −0.25) | −0.0328 | 0.3967 | 1.0313 | 5.9798 | 6.3063 | 6.9421 |
| (0.4, 0, −0.25) | 0.3337 | 0.7454 | 0.9465 | 5.7963 | 6.3328 | 6.3821 |
| (0, 0, 0.125) | −0.0722 | 0.4826 | 1.0311 | 6.0269 | 6.4478 | 6.9072 |
| (0, 0.5, 0.375) | −0.0697 | 0.3246 | 1.0310 | 5.9143 | 6.2894 | 6.6586 |
| (0.1, −0.417, 0.375) | 0.0219 | 0.3094 | 1.0306 | 5.9114 | 6.3095 | 6.7306 |
| (0.05, 0.25, −0.375) | −0.1707 | 0.4462 | 1.0294 | 5.9549 | 6.3225 | 6.9818 |
| (0.05, 0.5, −0.375) | −0.0404 | 0.3126 | 1.0294 | 5.9285 | 6.2872 | 6.6731 |
| (0.4, 0, −0.125) | 0.3189 | 0.7656 | 0.9439 | 5.7983 | 6.2983 | 6.4373 |
| (0.35, 0, −0.25) | 0.2951 | 0.7044 | 0.9449 | 5.7984 | 6.4247 | 6.4833 |
| (0.1, −0.167, 0.125) | 0.0431 | 0.4312 | 1.0288 | 5.9577 | 6.3559 | 6.9460 |
| (0.35, −0.167, −0.125) | 0.2859 | 0.7553 | 0.8923 | 5.7990 | 6.4309 | 6.5163 |
| (0.1, −0.167, 0.25) | −0.0363 | 0.4589 | 1.0281 | 5.9725 | 6.3505 | 6.9268 |
| (0.05, 0, −0.125) | −0.0548 | 0.4813 | 1.0278 | 6.0137 | 6.4615 | 6.9111 |
| (0.1, 0.167, −0.125) | 0.0103 | 0.4248 | 1.0276 | 6.0109 | 6.3393 | 6.9260 |
| (0.4, −0.167, 0.125) | 0.2726 | 0.7897 | 0.9014 | 5.8004 | 6.2958 | 6.3949 |
| (0.05, 0, 0.125) | −0.0586 | 0.4891 | 1.0269 | 6.0344 | 6.4342 | 6.8898 |
| (0.1, 0.167, −0.25) | −0.0748 | 0.4520 | 1.0267 | 5.9835 | 6.3797 | 6.9556 |
| (0.1, 0.417, 0.5) | −0.0853 | 0.3658 | 1.0266 | 5.9172 | 6.3311 | 6.7417 |
| (0.35, 0, −0.125) | 0.2962 | 0.7096 | 0.9503 | 5.8015 | 6.3965 | 6.5122 |
| (0.35, −0.167, 0.125) | 0.2591 | 0.7309 | 0.9164 | 5.8015 | 6.3650 | 6.4548 |
| (0.4, −0.083, −0.25) | 0.3310 | 0.7706 | 0.9233 | 5.8022 | 6.3035 | 6.4734 |
| (0.1, −0.083, 0) | 0.0413 | 0.4607 | 1.0248 | 5.9786 | 6.4323 | 6.9096 |
| (0.05, 0.5, 0.375) | −0.0753 | 0.3440 | 1.0247 | 5.9095 | 6.3020 | 6.6662 |
| (0, 0.25, −0.125) | −0.0070 | 0.4075 | 1.0240 | 5.9841 | 6.2492 | 6.9478 |
| (0.4, −0.25, 0) | 0.2669 | 0.7889 | 0.8701 | 5.8042 | 6.4190 | 6.5038 |
| (0.1, 0.083, 0) | 0.0177 | 0.4641 | 1.0227 | 6.0294 | 6.3929 | 6.8832 |
| (0.1, −0.25, 0.375) | −0.0773 | 0.4416 | 1.0226 | 5.9538 | 6.3032 | 6.9361 |
| (0.1, 0.333, −0.25) | 0.0152 | 0.3526 | 1.0220 | 5.9860 | 6.2569 | 6.9013 |
| (0.35, −0.25, 0) | 0.2551 | 0.7456 | 0.8719 | 5.8059 | 6.4530 | 6.5585 |
| (0, 0.333, 0.5) | −0.1866 | 0.4302 | 1.0209 | 5.9268 | 6.2938 | 6.8066 |
| (0.05, 0.25, −0.125) | −0.0017 | 0.4073 | 1.0203 | 6.0057 | 6.2462 | 6.9359 |
| (0.35, −0.083, −0.25) | 0.2930 | 0.7423 | 0.9142 | 5.8073 | 6.3849 | 6.5048 |
| (0.05, −0.333, 0.5) | −0.1518 | 0.4204 | 1.0201 | 5.9337 | 6.2868 | 6.8066 |
| (0.1, 0.5, −0.375) | 0.0082 | 0.3110 | 1.0201 | 5.9515 | 6.2926 | 6.7078 |
| (0.05, −0.25, 0.125) | 0.0151 | 0.4130 | 1.0190 | 5.9649 | 6.2613 | 6.9587 |
| (0, 0.083, −0.25) | −0.1472 | 0.5082 | 1.0188 | 6.0254 | 6.4084 | 6.9575 |
| (0.1, 0.25, −0.375) | −0.1440 | 0.4576 | 1.0185 | 5.9555 | 6.3435 | 6.9682 |
| (0.1, −0.333, 0.25) | 0.0447 | 0.3616 | 1.0183 | 5.9236 | 6.2794 | 6.8667 |
| (0.1, 0, −0.125) | −0.0074 | 0.4861 | 1.0180 | 5.9940 | 6.4751 | 6.9012 |
| (0.15, 0.5, 0.5) | 0.0466 | 0.3214 | 1.0177 | 5.9332 | 6.3447 | 6.7401 |
| (0.15, −0.333, 0.375) | 0.0646 | 0.3673 | 1.0161 | 5.9227 | 6.3174 | 6.8583 |
| (0.15, 0, 0) | 0.0897 | 0.4772 | 1.0160 | 5.9812 | 6.4597 | 6.8237 |
| (0.05, 0.083, −0.25) | −0.1381 | 0.5068 | 1.0157 | 6.0149 | 6.4258 | 6.9624 |
| (0.05, −0.083, 0.25) | −0.1266 | 0.5146 | 1.0153 | 6.0309 | 6.3933 | 6.9327 |
| (0.05, 0.333, 0.5) | −0.1902 | 0.4444 | 1.0152 | 5.9255 | 6.3106 | 6.8221 |
| (0.1, 0, 0.125) | −0.0181 | 0.5029 | 1.0152 | 6.0358 | 6.4181 | 6.8551 |
| (0.15, 0.417, −0.375) | 0.0438 | 0.3359 | 1.0151 | 5.9666 | 6.3104 | 6.8098 |
| (0.15, −0.417, 0.5) | 0.0595 | 0.3292 | 1.0149 | 5.9408 | 6.3241 | 6.7629 |
| (0.15, 0.333, −0.375) | −0.0275 | 0.4021 | 1.0146 | 5.9546 | 6.3281 | 6.8910 |
| (0.3, −0.167, 0) | 0.2590 | 0.6706 | 0.9228 | 5.8138 | 6.4368 | 6.6308 |
| (0.15, 0.25, −0.25) | 0.0212 | 0.4156 | 1.0135 | 5.9873 | 6.3179 | 6.9078 |
| (0.45, −0.083, −0.125) | 0.3273 | 0.8109 | 0.9264 | 5.8144 | 6.2551 | 6.3380 |
| (0.15, −0.25, 0.25) | 0.0852 | 0.4155 | 1.0126 | 5.9236 | 6.3256 | 6.9088 |
| (0.1, −0.333, 0.5) | −0.0913 | 0.4176 | 1.0122 | 5.9459 | 6.2882 | 6.8221 |
| (0.45, −0.167, 0) | 0.2943 | 0.8213 | 0.8991 | 5.8156 | 6.2613 | 6.4290 |
| (0.15, 0.167, −0.25) | −0.0115 | 0.4662 | 1.0113 | 5.9737 | 6.3932 | 6.9145 |
| (0, 0.167, 0) | −0.0202 | 0.4726 | 1.0109 | 6.0209 | 6.2986 | 6.9514 |
| (0.1, 0.5, 0.375) | −0.0564 | 0.3702 | 1.0108 | 5.9121 | 6.3249 | 6.6949 |
| (0, 0.417, −0.25) | −0.0363 | 0.3639 | 1.0098 | 5.9465 | 6.2361 | 6.7385 |
| (0.15, −0.167, 0.25) | 0.0332 | 0.4816 | 1.0098 | 5.9604 | 6.3537 | 6.8478 |
| (0.15, 0.167, −0.125) | 0.0668 | 0.4430 | 1.0095 | 6.0131 | 6.3396 | 6.8846 |
| (0.05, 0.417, −0.25) | −0.0160 | 0.3540 | 1.0086 | 5.9678 | 6.2325 | 6.7618 |
| (0.1, 0.25, −0.125) | 0.0294 | 0.4138 | 1.0084 | 6.0283 | 6.2487 | 6.9183 |
| (0.15, 0.417, 0.5) | −0.0427 | 0.3961 | 1.0082 | 5.9279 | 6.3545 | 6.7854 |
| (0.1, 0.083, −0.25) | −0.0968 | 0.5105 | 1.0071 | 5.9978 | 6.4448 | 6.9485 |
| (0.45, −0.083, 0) | 0.3061 | 0.8282 | 0.9185 | 5.8215 | 6.1866 | 6.4297 |
| (0.1, −0.25, 0.125) | 0.0608 | 0.4253 | 1.0055 | 5.9467 | 6.2839 | 6.9662 |
| (0.15, −0.25, 0.375) | −0.0025 | 0.4576 | 1.0055 | 5.9530 | 6.3096 | 6.8607 |
| (0.35, 0.083, −0.25) | 0.2835 | 0.6735 | 0.9547 | 5.8221 | 6.3844 | 6.4912 |
| (0.4, 0.083, −0.25) | 0.3208 | 0.7251 | 0.9499 | 5.8224 | 6.2847 | 6.3975 |
| (0.1, −0.083, 0.25) | −0.0797 | 0.5280 | 1.0048 | 6.0310 | 6.3787 | 6.8810 |
| (0.15, 0.083, 0) | 0.0737 | 0.4866 | 1.0046 | 6.0264 | 6.3782 | 6.8388 |
| (0.15, 0.333, −0.25) | 0.0625 | 0.3736 | 1.0042 | 6.0084 | 6.2667 | 6.8798 |
| (0.15, 0.5, −0.375) | 0.0671 | 0.3259 | 1.0042 | 5.9795 | 6.3007 | 6.7557 |
| (0.1, 0.333, 0.5) | −0.1615 | 0.4618 | 1.0040 | 5.9274 | 6.3357 | 6.8472 |
| (0, 0.167, −0.375) | −0.2147 | 0.5259 | 1.0031 | 6.0058 | 6.3427 | 7.0092 |
| (0.3, −0.083, 0) | 0.2609 | 0.6618 | 0.9495 | 5.8247 | 6.4264 | 6.6000 |
| (0.05, −0.417, 0.25) | −0.0333 | 0.3804 | 1.0026 | 5.9341 | 6.2513 | 6.7358 |
| (0.05, −0.167, 0.375) | −0.1889 | 0.5279 | 1.0007 | 6.0117 | 6.3270 | 6.9833 |
| (0.4, 0, −0.375) | 0.3271 | 0.7453 | 0.9386 | 5.8269 | 6.2520 | 6.4381 |
| (0.05, 0.167, −0.375) | −0.2144 | 0.5280 | 0.9997 | 5.9972 | 6.3638 | 7.0131 |
| (0.1, 0.417, −0.25) | 0.0246 | 0.3533 | 0.9995 | 5.9971 | 6.2370 | 6.8023 |
| (0.05, −0.417, −0.375) | −0.1342 | 0.4128 | 0.9989 | 5.9382 | 6.2762 | 6.7053 |
| (0.3, −0.167, 0.125) | 0.2415 | 0.6534 | 0.9370 | 5.8288 | 6.3921 | 6.5592 |
| (0, 0.417, 0.375) | −0.1650 | 0.4281 | 0.9985 | 5.9229 | 6.2841 | 6.6971 |
| (0.45, −0.167, −0.125) | 0.3109 | 0.8156 | 0.8988 | 5.8295 | 6.2953 | 6.3699 |
| (0.35, 0, −0.375) | 0.2648 | 0.7265 | 0.9261 | 5.8297 | 6.3507 | 6.5099 |
| (0.45, 0, −0.125) | 0.3278 | 0.8059 | 0.9374 | 5.8298 | 6.1796 | 6.3664 |
| (0.15, 0, 0.125) | 0.0408 | 0.5285 | 0.9975 | 6.0290 | 6.3947 | 6.7981 |
| (0.15, −0.333, 0.5) | −0.0142 | 0.4266 | 0.9975 | 5.9608 | 6.2944 | 6.8314 |
| (0.15, −0.333, 0.25) | 0.0984 | 0.3891 | 0.9969 | 5.9147 | 6.3108 | 6.8854 |
| (0, 0.083, 0.125) | −0.0724 | 0.5292 | 0.9966 | 6.0509 | 6.3678 | 6.9395 |
| (0.45, 0, −0.25) | 0.3501 | 0.7788 | 0.9455 | 5.8311 | 6.2355 | 6.2707 |
| (0.3, 0, −0.25) | 0.2351 | 0.6615 | 0.9443 | 5.8316 | 6.4821 | 6.5633 |
| (0.2, 0, 0) | 0.1551 | 0.5190 | 0.9953 | 5.9524 | 6.4421 | 6.7592 |
| (0.4, −0.083, 0.125) | 0.2732 | 0.8090 | 0.9109 | 5.8324 | 6.2438 | 6.3229 |
| (0.1, 0.167, 0) | 0.0168 | 0.4840 | 0.9951 | 6.0625 | 6.2803 | 6.9080 |
| (0.1, −0.167, 0) | 0.0509 | 0.4846 | 0.9950 | 5.9734 | 6.3360 | 6.9692 |
| (0.4, 0, 0) | 0.2914 | 0.7953 | 0.9295 | 5.8326 | 6.2429 | 6.4032 |
| (0.45, −0.167, 0.125) | 0.2856 | 0.8195 | 0.8964 | 5.8326 | 6.1919 | 6.3940 |
| (0.3, 0, −0.125) | 0.2605 | 0.6432 | 0.9593 | 5.8334 | 6.4494 | 6.5993 |
| (0.2, 0.167, −0.25) | 0.0678 | 0.4919 | 0.9937 | 5.9539 | 6.3992 | 6.8382 |
| (0.05, −0.083, −0.125) | −0.0515 | 0.5285 | 0.9937 | 6.0277 | 6.3874 | 6.9516 |
| (0.2, 0.5, 0.5) | 0.0937 | 0.3716 | 0.9935 | 5.9467 | 6.3609 | 6.7802 |
| (0.1, −0.417, −0.375) | −0.0739 | 0.4045 | 0.9927 | 5.9626 | 6.2761 | 6.7322 |
| (0.05, 0.083, 0.125) | −0.0640 | 0.5351 | 0.9924 | 6.0706 | 6.3488 | 6.9181 |
| (0.3, −0.167, −0.125) | 0.2506 | 0.7107 | 0.8912 | 5.8352 | 6.4281 | 6.5844 |
| (0.1, −0.167, 0.375) | −0.1381 | 0.5359 | 0.9921 | 6.0151 | 6.3154 | 6.9242 |
| (0.1, 0.167, −0.375) | −0.1850 | 0.5336 | 0.9919 | 5.9842 | 6.3894 | 6.9940 |
| (0.05, 0.417, 0.375) | −0.1562 | 0.4475 | 0.9915 | 5.9171 | 6.3021 | 6.7086 |
| (0.45, −0.083, −0.25) | 0.3462 | 0.7915 | 0.9292 | 5.8366 | 6.2180 | 6.3451 |
| (0.3, −0.25, 0) | 0.2335 | 0.6908 | 0.8781 | 5.8368 | 6.4285 | 6.6407 |
| (0.15, 0.25, −0.125) | 0.0784 | 0.4325 | 0.9905 | 6.0478 | 6.2513 | 6.8832 |
| (0.35, −0.083, 0.125) | 0.2523 | 0.7534 | 0.9240 | 5.8382 | 6.3030 | 6.4060 |
| (0.15, 0.333, 0.5) | −0.1146 | 0.4827 | 0.9886 | 5.9289 | 6.3653 | 6.8638 |
| (0.15, −0.083, 0.25) | −0.0138 | 0.5518 | 0.9880 | 6.0240 | 6.3597 | 6.7963 |
| (0.1, −0.417, 0.25) | −0.0079 | 0.4035 | 0.9876 | 5.9280 | 6.2791 | 6.7536 |

BoltzTraP2 returned 1.0528 eV for the valence band's top and 5.7748 eV for the conduction band's bottom. Their difference is a gap of 4.722 eV, against 4.711 eV in the run that relaxed the cell, which had rVV10 and other settings. A semilocal gap is too narrow, and a hybrid functional widens it by mixing in exact exchange. In separate runs in our DFT code, the dielectric-dependent hybrid of r²SCAN made this state's gap 2.484 eV wider than r²SCAN did, so for transport the two sides were moved that much further apart. That matters only for carriers that heat excites across it, and leaves the masses as they are.

A series can swing between its points, so 40 further k-points beside the edges were calculated and kept out of the fit:

| k | V1 calculated | V1 fitted | C1 calculated | C1 fitted |
| --- | --- | --- | --- | --- |
| (−0.004, 0.005, −0.018) | 1.0489 | 1.0488 | 6.0116 | 6.0116 |
| (0.011, −0.026, −0.013) | 1.0470 | 1.0473 | 6.0113 | 6.0110 |
| (−0.028, −0.016, 0.048) | 1.0468 | 1.0462 | 6.0103 | 6.0105 |
| (0.023, −0.068, 0.088) | 1.0479 | 1.0444 | 6.0046 | 6.0058 |
| (−0.004, 0.171, −0.268) | 1.0401 | 1.0403 | 5.9832 | 5.9832 |
| (0.011, 0.14, −0.263) | 1.0332 | 1.0338 | 5.9976 | 5.9973 |
| (−0.028, 0.15, −0.202) | 1.0455 | 1.0443 | 5.9846 | 5.9851 |
| (0.023, 0.099, −0.162) | 1.0439 | 1.0400 | 6.0033 | 6.0044 |
| (−0.004, 0.338, −0.268) | 1.0407 | 1.0405 | 5.9392 | 5.9395 |
| (0.011, 0.307, −0.263) | 1.0449 | 1.0449 | 5.9473 | 5.9473 |
| (−0.028, 0.317, −0.202) | 1.0256 | 1.0259 | 5.9502 | 5.9492 |
| (0.023, 0.265, −0.162) | 1.0302 | 1.0304 | 5.9816 | 5.9812 |
| (−0.004, −0.495, 0.482) | 1.0526 | 1.0526 | 5.9019 | 5.9019 |
| (0.011, 0.474, 0.487) | 1.0506 | 1.0506 | 5.9020 | 5.9020 |
| (−0.028, 0.484, −0.452) | 1.0496 | 1.0499 | 5.9027 | 5.9027 |
| (0.023, 0.432, −0.412) | 1.0505 | 1.0506 | 5.9116 | 5.9115 |
| (0.096, −0.495, 0.482) | 1.0372 | 1.0372 | 5.9143 | 5.9142 |
| (0.111, 0.474, 0.487) | 1.0297 | 1.0297 | 5.9182 | 5.9180 |
| (0.072, 0.484, −0.452) | 1.0436 | 1.0436 | 5.9172 | 5.9175 |
| (0.123, 0.432, −0.412) | 1.0278 | 1.0274 | 5.9435 | 5.9433 |
| (0.296, 0.005, −0.268) | 0.9424 | 0.9428 | 5.8381 | 5.8380 |
| (0.311, −0.026, −0.263) | 0.9325 | 0.9332 | 5.8251 | 5.8247 |
| (0.272, −0.016, −0.202) | 0.9504 | 0.9514 | 5.8534 | 5.8539 |
| (0.323, −0.068, −0.162) | 0.9343 | 0.9360 | 5.8017 | 5.8057 |
| (0.296, −0.162, −0.018) | 0.9226 | 0.9228 | 5.8178 | 5.8178 |
| (0.311, −0.193, −0.013) | 0.9047 | 0.9042 | 5.8100 | 5.8101 |
| (0.272, −0.183, 0.048) | 0.9349 | 0.9358 | 5.8390 | 5.8390 |
| (0.323, −0.235, 0.088) | 0.9031 | 0.9049 | 5.8071 | 5.8065 |
| (0.396, 0.005, −0.018) | 0.9327 | 0.9327 | 5.8284 | 5.8280 |
| (0.411, −0.026, −0.013) | 0.9300 | 0.9297 | 5.8148 | 5.8147 |
| (0.372, −0.016, 0.048) | 0.9280 | 0.9270 | 5.8421 | 5.8449 |
| (0.423, −0.068, 0.088) | 0.9140 | 0.9140 | 5.8327 | 5.8335 |
| (0.396, 0.005, −0.268) | 0.9466 | 0.9466 | 5.7979 | 5.7980 |
| (0.411, −0.026, −0.263) | 0.9417 | 0.9416 | 5.8016 | 5.8018 |
| (0.372, −0.016, −0.202) | 0.9449 | 0.9448 | 5.7870 | 5.7875 |
| (0.423, −0.068, −0.162) | 0.9329 | 0.9323 | 5.7934 | 5.7930 |
| (0.396, −0.162, −0.018) | 0.9055 | 0.9057 | 5.7784 | 5.7784 |
| (0.411, −0.193, −0.013) | 0.8928 | 0.8928 | 5.7898 | 5.7899 |
| (0.372, −0.183, 0.048) | 0.9045 | 0.9049 | 5.7808 | 5.7812 |
| (0.423, −0.235, 0.088) | 0.8803 | 0.8799 | 5.8070 | 5.8062 |

Over all the bands, weighted by how near each level is to its edge, the root mean square miss is 1.2 meV. The series overshoots the calculated edges by 5 meV at most.

#### Valleys and band edges

A valley is a minimum of a band's distance from the gap. Minima with a barrier of under 15 meV between them count as one valley, which is placed at a point of symmetry if it holds one, and its depth is that of its lowest point. These lie within 0.3 eV of their edge. Copies are those that symmetry makes, less any that are joined in that way, and more copies or bands hold more carriers at the same energy.

| Carriers | k | Depth (eV) | Copies | Bands |
| --- | --- | --- | --- | --- |
| holes | (0, 0.5, 0.5) | 0.000 | 1 | 1 |
| holes | (0.5, 0, 0) | 0.209 | 1 | 1 |
| electrons | (0.381, −0.133, −0.028) | 0.000 | 2 | 1 |
| electrons | (0.5, 0, 0.5) | 0.232 | 1 | 1 |
| electrons | (0.5, 0, 0) | 0.299 | 1 | 1 |

The highest valence band is 0.30 eV wide among the calculated points, and the lowest conduction band 0.41 eV.

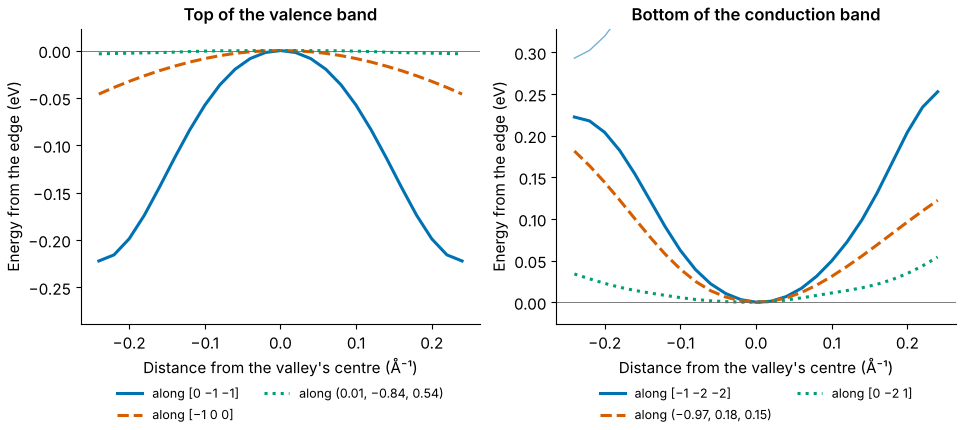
The interpolated bands of state S7 of Sn2B2OF8 (S5) near each edge, in r²SCAN, along the three principal axes of that side's conductivity. Thick lines are the band at the edge, and thin ones any of the next three that come into view. The two panels have their own scales.

The band at the holes' edge, in eV from that edge, through k = (0, 0.5, 0.5):

| Distance (Å⁻¹) | Along [0 −1 −1] | Along [−1 0 0] | Along (0.01, −0.84, 0.54) |
| --- | --- | --- | --- |
| −0.24 | −0.2222 | −0.0460 | −0.0035 |
| −0.22 | −0.2158 | −0.0390 | −0.0031 |
| −0.20 | −0.1989 | −0.0326 | −0.0028 |
| −0.18 | −0.1741 | −0.0267 | −0.0025 |
| −0.16 | −0.1445 | −0.0213 | −0.0022 |
| −0.14 | −0.1135 | −0.0165 | −0.0017 |
| −0.12 | −0.0840 | −0.0122 | −0.0011 |
| −0.10 | −0.0578 | −0.0085 | −0.0006 |
| −0.08 | −0.0362 | −0.0054 | −0.0003 |
| −0.06 | −0.0198 | −0.0030 | −0.0002 |
| −0.04 | −0.0085 | −0.0013 | −0.0001 |
| −0.02 | −0.0021 | −0.0003 | 0.0000 |
| 0.00 | 0.0000 | 0.0000 | 0.0000 |
| 0.02 | −0.0021 | −0.0003 | 0.0000 |
| 0.04 | −0.0085 | −0.0013 | −0.0001 |
| 0.06 | −0.0198 | −0.0030 | −0.0002 |
| 0.08 | −0.0362 | −0.0054 | −0.0003 |
| 0.10 | −0.0578 | −0.0085 | −0.0006 |
| 0.12 | −0.0840 | −0.0122 | −0.0011 |
| 0.14 | −0.1135 | −0.0165 | −0.0017 |
| 0.16 | −0.1445 | −0.0213 | −0.0022 |
| 0.18 | −0.1741 | −0.0267 | −0.0025 |
| 0.20 | −0.1989 | −0.0326 | −0.0028 |
| 0.22 | −0.2158 | −0.0390 | −0.0031 |
| 0.24 | −0.2222 | −0.0460 | −0.0035 |

Its rise is its mean move away from the gap at ±0.04 Å⁻¹, and a parabola has m/mₑ = 3.81 eV Å² × k² over that rise. These masses are the fitted series' at this one point, and the next section's average over all the warm carriers.

| Along | Rise (meV) | Mass (mₑ) |
| --- | --- | --- |
| [0 −1 −1] | 8.50 | 0.72 |
| [−1 0 0] | 1.30 | 4.7 |
| (0.01, −0.84, 0.54) | 0.10 | flat |

The band at the electrons' edge, in eV from that edge, through k = (0.381, −0.133, −0.028):

| Distance (Å⁻¹) | Along [−1 −2 −2] | Along (−0.97, 0.18, 0.15) | Along [0 −2 1] |
| --- | --- | --- | --- |
| −0.24 | 0.2223 | 0.1815 | 0.0339 |
| −0.22 | 0.2176 | 0.1638 | 0.0281 |
| −0.20 | 0.2039 | 0.1439 | 0.0226 |
| −0.18 | 0.1820 | 0.1224 | 0.0179 |
| −0.16 | 0.1538 | 0.1001 | 0.0141 |
| −0.14 | 0.1222 | 0.0782 | 0.0110 |
| −0.12 | 0.0906 | 0.0576 | 0.0082 |
| −0.10 | 0.0622 | 0.0397 | 0.0055 |
| −0.08 | 0.0392 | 0.0250 | 0.0033 |
| −0.06 | 0.0221 | 0.0138 | 0.0017 |
| −0.04 | 0.0104 | 0.0062 | 0.0007 |
| −0.02 | 0.0031 | 0.0017 | 0.0001 |
| 0.00 | 0.0000 | 0.0000 | 0.0000 |
| 0.02 | 0.0012 | 0.0012 | 0.0008 |
| 0.04 | 0.0068 | 0.0051 | 0.0026 |
| 0.06 | 0.0167 | 0.0117 | 0.0052 |
| 0.08 | 0.0311 | 0.0205 | 0.0081 |
| 0.10 | 0.0496 | 0.0310 | 0.0111 |
| 0.12 | 0.0720 | 0.0428 | 0.0140 |
| 0.14 | 0.0989 | 0.0555 | 0.0173 |
| 0.16 | 0.1312 | 0.0689 | 0.0215 |
| 0.18 | 0.1677 | 0.0826 | 0.0272 |
| 0.20 | 0.2041 | 0.0963 | 0.0345 |
| 0.22 | 0.2341 | 0.1096 | 0.0436 |
| 0.24 | 0.2526 | 0.1223 | 0.0542 |

Its rises and masses are found in the same way.

| Along | Rise (meV) | Mass (mₑ) |
| --- | --- | --- |
| [−1 −2 −2] | 8.60 | 0.71 |
| (−0.97, 0.18, 0.15) | 5.65 | 1.1 |
| [0 −2 1] | 1.65 | 3.7 |

#### Effective masses

The mass that counts for conduction averages over every valley and band that the carriers occupy. With one time τ between collisions, σ = ne²τ/m, so the calculated σ/τ and n give the tensor 1/m without any knowledge of τ.

For holes at 300 K, BoltzTraP2 returned these densities and conductivities, with σ/τ in 10¹⁶ S/(m s):

| Fermi level into the band (eV) | Holes per cm³ | xx | xy | xz | yy | yz | zz |
| --- | --- | --- | --- | --- | --- | --- | --- |
| −0.260 | 1.47×10¹⁶ | 0.0074 | 0.0029 | 0.0044 | 0.0160 | 0.0244 | 0.0388 |
| −0.240 | 3.18×10¹⁶ | 0.0161 | 0.0062 | 0.0094 | 0.0347 | 0.0529 | 0.0842 |
| −0.220 | 6.89×10¹⁶ | 0.0348 | 0.0135 | 0.0205 | 0.0753 | 0.1147 | 0.1826 |
| −0.200 | 1.49×10¹⁷ | 0.0755 | 0.0293 | 0.0444 | 0.1632 | 0.2485 | 0.3957 |
| −0.180 | 3.24×10¹⁷ | 0.1637 | 0.0635 | 0.0962 | 0.3537 | 0.5386 | 0.8576 |
| −0.160 | 7.01×10¹⁷ | 0.3547 | 0.1375 | 0.2084 | 0.7663 | 1.1670 | 1.8582 |
| −0.140 | 1.52×10¹⁸ | 0.7679 | 0.2979 | 0.4513 | 1.6595 | 2.5271 | 4.0237 |
| −0.120 | 3.28×10¹⁸ | 1.6605 | 0.6445 | 0.9764 | 3.5893 | 5.4658 | 8.7025 |
| −0.100 | 7.09×10¹⁸ | 3.5801 | 1.3913 | 2.1075 | 7.7437 | 11.7912 | 18.7733 |
| −0.080 | 1.52×10¹⁹ | 7.6718 | 2.9897 | 4.5271 | 16.6169 | 25.2983 | 40.2769 |
| −0.060 | 3.23×10¹⁹ | 16.2317 | 6.3627 | 9.6269 | 35.2606 | 53.6644 | 85.4317 |
| −0.040 | 6.71×10¹⁹ | 33.4807 | 13.2829 | 20.0641 | 73.1705 | 111.2830 | 177.1370 |

Between those rows, the 1.0×10¹⁷ holes per cm³ of a net doping of 10¹⁷ have this σ/τ, in the same unit:

```
    0.0506     0.0196     0.0297
    0.0196     0.1093     0.1665
    0.0297     0.1665     0.2650
```

Dividing by ne²/mₑ = 0.2818, also in that unit, gives 1/m in 1/mₑ:

```
    0.179     0.070     0.105
    0.070     0.388     0.591
    0.105     0.591     0.940
```

Its principal masses are 0.75 along [0 1 1], 6.0 along [1 0 0] and over 30 along (−0.01, 0.84, −0.54). The conductivity mass of grains side by side is their harmonic mean, 1.99 mₑ. The Fermi level lies 0.210 eV from the edge, inside the gap, where one parabolic band of free electrons would hold 7.34×10¹⁵ per cm³. The density-of-states mass is therefore (1.00×10¹⁷/7.34×10¹⁵)^(2/3) = 5.71 mₑ.

With four different tenths of the k-points left out of the fit, though never the two at the edges, the conductivity mass is 1.970, 1.987, 1.966 and 1.988. Its largest change, 0.024 mₑ, is taken as the error from the sampling.

For electrons at 300 K, BoltzTraP2 returned these densities and conductivities, with σ/τ in 10¹⁶ S/(m s):

| Fermi level into the band (eV) | Electrons per cm³ | xx | xy | xz | yy | yz | zz |
| --- | --- | --- | --- | --- | --- | --- | --- |
| −0.240 | 1.02×10¹⁶ | 0.0230 | 0.0020 | 0.0036 | 0.0189 | 0.0168 | 0.0254 |
| −0.220 | 2.20×10¹⁶ | 0.0499 | 0.0043 | 0.0078 | 0.0411 | 0.0364 | 0.0551 |
| −0.200 | 4.78×10¹⁶ | 0.1082 | 0.0094 | 0.0169 | 0.0890 | 0.0790 | 0.1195 |
| −0.180 | 1.04×10¹⁷ | 0.2345 | 0.0204 | 0.0366 | 0.1929 | 0.1712 | 0.2591 |
| −0.160 | 2.24×10¹⁷ | 0.5081 | 0.0442 | 0.0793 | 0.4180 | 0.3709 | 0.5615 |
| −0.140 | 4.86×10¹⁷ | 1.1004 | 0.0956 | 0.1718 | 0.9054 | 0.8033 | 1.2163 |
| −0.120 | 1.05×10¹⁸ | 2.3805 | 0.2068 | 0.3717 | 1.9590 | 1.7383 | 2.6322 |
| −0.100 | 2.27×10¹⁸ | 5.1380 | 0.4463 | 0.8024 | 4.2298 | 3.7541 | 5.6854 |
| −0.080 | 4.89×10¹⁸ | 11.0353 | 0.9581 | 1.7242 | 9.0921 | 8.0733 | 12.2302 |
| −0.060 | 1.04×10¹⁹ | 23.4601 | 2.0346 | 3.6697 | 19.3623 | 17.2094 | 26.0877 |
| −0.040 | 2.18×10¹⁹ | 48.8631 | 4.2272 | 7.6618 | 40.4720 | 36.0444 | 54.7147 |
| −0.020 | 4.44×10¹⁹ | 97.9776 | 8.4310 | 15.4386 | 81.7296 | 73.0791 | 111.2360 |
| 0.000 | 8.56×10¹⁹ | 184.6200 | 15.7108 | 29.3655 | 156.0380 | 140.5580 | 215.0320 |

Between those rows, the 1.0×10¹⁷ electrons per cm³ of a net doping of 10¹⁷ have this σ/τ, in the same unit:

```
    0.2264     0.0197     0.0353
    0.0197     0.1863     0.1653
    0.0353     0.1653     0.2502
```

Dividing by ne²/mₑ = 0.2818, also in that unit, gives 1/m in 1/mₑ:

```
    0.803     0.070     0.125
    0.070     0.661     0.586
    0.125     0.586     0.888
```

Its principal masses are 0.71 along [1 2 2], 1.3 along (0.97, −0.18, −0.15) and 5.7 along [0 2 −1]. The conductivity mass of grains side by side is their harmonic mean, 1.28 mₑ. The Fermi level lies 0.181 eV from the edge, inside the gap, where one parabolic band of free electrons would hold 2.29×10¹⁶ per cm³. The density-of-states mass is therefore (1.00×10¹⁷/2.29×10¹⁶)^(2/3) = 2.67 mₑ.

With four different tenths of the k-points left out of the fit, though never the two at the edges, the conductivity mass is 1.272, 1.273, 1.283 and 1.265. Its largest change, 0.0099 mₑ, is taken as the error from the sampling. BoltzTraP2's four fits and sums, for both carriers, took 11 s on 4 CPUs (AMD EPYC).

Hotter carriers reach further from the edge, where a band is no longer a parabola and other valleys begin:

| Carriers | T (K) | Lightest | Middle | Heaviest | Conductivity mass | Density-of-states mass |
| --- | --- | --- | --- | --- | --- | --- |
| holes | 300 | 0.752 | 6.04 | over 30 | 1.99 | 5.71 |
| holes | 600 | 0.949 | 8.73 | over 30 | 2.52 | 5.29 |
| holes | 900 | 1.24 | 11.1 | over 30 | 3.24 | 5.04 |
| electrons | 300 | 0.712 | 1.30 | 5.68 | 1.28 | 2.67 |
| electrons | 600 | 0.860 | 2.08 | 7.88 | 1.70 | 3.08 |
| electrons | 900 | 1.08 | 3.07 | 10.7 | 2.23 | 3.31 |

#### The undoped crystal

A band holds carriers as N = 2(m kT/2πħ²)^(3/2) levels at its edge would, with m the density-of-states mass above. Heat then excites nᵢ = √(N_c N_v) exp(−E_g/2kT) of each kind. The gap is 4.722 + 2.484 = 7.206 eV, with the correction from the dielectric-dependent hybrid of r²SCAN, and is kept at its value for atoms at rest. Hybrids differ in how much exact exchange they mix in, and so in the gap. In the calculation of this polymorph's optics, HSE06 widens it by 5.428 − 4.697 = 0.731 eV. That would multiply nᵢ at 300 K by exp((2.484 − 0.731) eV/2kT), which is about 5.3×10¹⁴, and shows how uncertain nᵢ is.

| T (K) | N_c (per cm³) | N_v (per cm³) | E_g/2kT | nᵢ (per cm³) | Fermi level above the valence top (eV) |
| --- | --- | --- | --- | --- | --- |
| 300 | 1.09×10²⁰ | 3.42×10²⁰ | 139.37 | 5.74×10⁻⁴¹ | 3.618 |
| 600 | 3.83×10²⁰ | 8.63×10²⁰ | 69.69 | 3.13×10⁻¹⁰ | 3.624 |
| 900 | 7.86×10²⁰ | 1.48×10²¹ | 46.46 | 7.18 | 3.627 |

#### The Hall effect

With one kind of carrier alone, a Hall measurement gives n/r in place of the carriers' density n. With one time between collisions, the factor r is 1 for a single parabolic band, and departs from it where bands are warped or where light and heavy carriers conduct together. The sums were taken on a mesh of 125×75×45. For each carrier, S is the sum of v²(−∂f/∂E) along an axis, in 1/mₑ, and A is that of the slopes times the band's curvature in the plane of two axes, in 1/mₑ². For a field along axis 3, r₃ = A₁₂/(S₁S₂), and likewise for the others. None is given where the carriers would have to move along an axis with a mass over 3, since they would hop. A time that changes with energy would raise r. The fit and these sums took 7 s on 16 CPUs (AMD EPYC).

For electrons, axes 1, 2 and 3 lie along [−1 −2 −2], (−0.97, 0.18, 0.15) and [0 −2 1].

| T (K) | Per cm³ | S₁ | S₂ | S₃ | A₂₃ | A₁₃ | A₁₂ | r₃ |
| --- | --- | --- | --- | --- | --- | --- | --- | --- |
| 300 | 10¹⁷ | 1.405 | 0.7713 | 0.1760 | 0.1371 | 0.2289 | 1.064 | 0.98 |
| 300 | 10¹⁹ | 1.404 | 0.7674 | 0.1756 | 0.1361 | 0.2279 | 1.057 | 0.98 |
| 300 | 10²⁰ | 1.392 | 0.7320 | 0.1721 | 0.1275 | 0.2180 | 0.9958 | 0.98 |
| 600 | 10¹⁷ | 1.158 | 0.4812 | 0.1297 | 0.07066 | 0.1191 | 0.5738 | 1.03 |
| 600 | 10¹⁹ | 1.156 | 0.4791 | 0.1294 | 0.07017 | 0.1183 | 0.5702 | 1.03 |
| 600 | 10²⁰ | 1.140 | 0.4602 | 0.1263 | 0.06586 | 0.1111 | 0.5384 | 1.03 |
| 900 | 10¹⁷ | 0.9239 | 0.3262 | 0.09816 | 0.04180 | 0.06356 | 0.3265 | 1.09 |
| 900 | 10¹⁹ | 0.9226 | 0.3252 | 0.09796 | 0.04160 | 0.06317 | 0.3248 | 1.08 |
| 900 | 10²⁰ | 0.9105 | 0.3160 | 0.09621 | 0.03979 | 0.05979 | 0.3101 | 1.08 |

### Ordering S5

#### The bands

The cell, in Å, is the one relaxed in r²SCAN+rVV10, with 26 atoms. Tensors below are in its Cartesian frame, directions in square brackets are the nearest short multiples of its vectors, within 8°, and k-points are fractions of its reciprocal vectors.

```
    4.5589    -0.0580    -0.0329
    0.6654     6.4913    -0.0380
    0.7292     0.5770    11.0825
```

The density was found in r²SCAN without spin–orbit coupling, in VASP, with plane waves to 500 eV on a 6×4×3 mesh. rVV10, which serves the forces, is left out.

VASP printed these iterations, with the energy, its change and the residuals:

```
       N       E                     dE             d eps       ncg     rms          rms(c)
DAV:   1    -0.260584940139E+03   -0.26058E+03   -0.53016E+00 17178   0.241E+01    0.176E+00
DAV:   2    -0.260581836701E+03    0.31034E-02   -0.48420E-01 17286   0.746E+00    0.958E-01
DAV:   3    -0.260600707840E+03   -0.18871E-01   -0.15440E-01 18105   0.341E+00    0.558E-01
DAV:   4    -0.260602932587E+03   -0.22247E-02   -0.19518E-02 18114   0.178E+00    0.293E-01
DAV:   5    -0.260605340950E+03   -0.24084E-02   -0.11257E-02 15423   0.784E-01    0.664E-02
DAV:   6    -0.260605431825E+03   -0.90875E-04   -0.12784E-03 12318   0.337E-01    0.368E-02
DAV:   7    -0.260605503316E+03   -0.71491E-04   -0.37823E-04  9330   0.174E-01    0.165E-02
DAV:   8    -0.260605489717E+03    0.13599E-04   -0.11945E-04  8304   0.141E-01    0.619E-03
DAV:   9    -0.260605482871E+03    0.68460E-05   -0.39714E-05  6900   0.152E-01    0.407E-03
DAV:  10    -0.260605484501E+03   -0.16294E-05   -0.30583E-05  6414   0.108E-01
   1 F= -.26060548E+03 E0= -.26060548E+03  d E =-.267752E-19
```

Transport needs the bands' slopes within a few kT of each edge, which a uniform mesh smooths over where a valley is narrow. So the levels were found on a 10×6×4 mesh, and its spacing was then halved, up to three times, wherever a band bends sharply near an edge. That gave 396 distinct k-points, 124 of them on the uniform mesh. 4 valence and 5 conduction bands come within 1.2 eV of the edges, and BoltzTraP2 fitted each by a Fourier series that reaches 84 Å in real space. The density, the levels and the fit took 1254 s on 60 CPUs (Intel Xeon).

These are the levels in eV that VASP returned at the 160 k-points that come nearest to either edge, with the nearest first. V1 is the highest valence level and C1 the lowest conduction level.

| k | V3 | V2 | V1 | C1 | C2 | C3 |
| --- | --- | --- | --- | --- | --- | --- |
| (0, 0.5, 0.5) | −0.0368 | 0.2424 | 1.0385 | 5.8884 | 6.2897 | 6.6336 |
| (0, 0, 0) | −0.0346 | 0.4202 | 1.0366 | 5.9912 | 6.4455 | 6.8705 |
| (0, 0.333, −0.375) | −0.0956 | 0.3279 | 1.0359 | 5.9084 | 6.2678 | 6.8159 |
| (0, 0.25, −0.25) | −0.0653 | 0.3598 | 1.0353 | 5.9389 | 6.2727 | 6.9404 |
| (0.4, −0.083, −0.125) | 0.3012 | 0.7478 | 0.9164 | 5.7562 | 6.3348 | 6.4056 |
| (0, 0.417, −0.375) | −0.0324 | 0.2643 | 1.0343 | 5.8999 | 6.2664 | 6.6927 |
| (0.05, 0.5, 0.5) | −0.0273 | 0.2479 | 1.0343 | 5.8925 | 6.2945 | 6.6448 |
| (0.4, −0.167, 0) | 0.2724 | 0.7600 | 0.8914 | 5.7574 | 6.3416 | 6.4613 |
| (0.05, −0.333, 0.375) | −0.0626 | 0.3234 | 1.0330 | 5.9049 | 6.2690 | 6.8116 |
| (0.05, 0, 0) | −0.0196 | 0.4228 | 1.0325 | 5.9882 | 6.4456 | 6.8643 |
| (0, 0.167, −0.125) | −0.0322 | 0.3925 | 1.0320 | 5.9699 | 6.3196 | 6.9346 |
| (0.05, −0.25, 0.25) | −0.0372 | 0.3617 | 1.0318 | 5.9283 | 6.2754 | 6.9406 |
| (0.05, 0.333, −0.375) | −0.1024 | 0.3385 | 1.0307 | 5.9165 | 6.2764 | 6.8355 |
| (0, 0.417, 0.5) | −0.0981 | 0.3030 | 1.0304 | 5.8922 | 6.2838 | 6.6770 |
| (0.05, 0.25, −0.25) | −0.0654 | 0.3633 | 1.0304 | 5.9505 | 6.2785 | 6.9334 |
| (0.05, 0.417, −0.375) | −0.0283 | 0.2689 | 1.0304 | 5.9119 | 6.2694 | 6.7120 |
| (0.05, −0.417, 0.375) | −0.0155 | 0.2691 | 1.0297 | 5.8953 | 6.2737 | 6.6942 |
| (0.35, −0.167, 0) | 0.2610 | 0.7099 | 0.8995 | 5.7618 | 6.4009 | 6.5178 |
| (0, 0.167, −0.25) | −0.1193 | 0.4229 | 1.0293 | 5.9653 | 6.3359 | 6.9556 |
| (0.05, −0.167, 0.125) | −0.0086 | 0.3968 | 1.0284 | 5.9556 | 6.3250 | 6.9372 |
| (0.05, −0.417, 0.5) | −0.0640 | 0.2925 | 1.0282 | 5.8976 | 6.2833 | 6.6818 |
| (0.05, 0.167, −0.125) | −0.0266 | 0.3933 | 1.0272 | 5.9822 | 6.3200 | 6.9226 |
| (0, 0.083, 0) | −0.0302 | 0.4272 | 1.0268 | 5.9932 | 6.3912 | 6.8982 |
| (0.05, −0.167, 0.25) | −0.0938 | 0.4274 | 1.0262 | 5.9608 | 6.3306 | 6.9439 |
| (0.4, −0.083, 0) | 0.2800 | 0.7628 | 0.9126 | 5.7659 | 6.2823 | 6.4271 |
| (0.05, 0.417, 0.5) | −0.1078 | 0.3204 | 1.0249 | 5.8944 | 6.2939 | 6.6928 |
| (0.05, 0.167, −0.25) | −0.1155 | 0.4234 | 1.0248 | 5.9668 | 6.3467 | 6.9517 |
| (0, 0.333, −0.25) | −0.0188 | 0.3174 | 1.0237 | 5.9292 | 6.2325 | 6.8511 |
| (0.05, −0.083, 0) | −0.0093 | 0.4289 | 1.0235 | 5.9784 | 6.4004 | 6.9013 |
| (0.1, 0.5, 0.5) | 0.0003 | 0.2654 | 1.0223 | 5.9036 | 6.3075 | 6.6768 |
| (0.05, 0.083, 0) | −0.0218 | 0.4307 | 1.0221 | 6.0037 | 6.3838 | 6.8843 |
| (0.1, −0.333, 0.375) | −0.0084 | 0.3276 | 1.0215 | 5.9050 | 6.2799 | 6.8229 |
| (0.1, 0, 0) | 0.0227 | 0.4325 | 1.0210 | 5.9787 | 6.4444 | 6.8434 |
| (0, 0.25, −0.375) | −0.1739 | 0.4194 | 1.0208 | 5.9363 | 6.2898 | 6.9529 |
| (0.05, 0.333, −0.25) | −0.0152 | 0.3185 | 1.0199 | 5.9471 | 6.2339 | 6.8712 |
| (0.1, −0.25, 0.25) | 0.0141 | 0.3712 | 1.0196 | 5.9180 | 6.2872 | 6.9299 |
| (0.4, −0.167, −0.125) | 0.2856 | 0.7632 | 0.8830 | 5.7717 | 6.3332 | 6.4692 |
| (0.35, −0.083, 0) | 0.2652 | 0.7076 | 0.9231 | 5.7723 | 6.3629 | 6.4818 |
| (0.05, −0.333, 0.25) | 0.0016 | 0.3231 | 1.0187 | 5.9164 | 6.2417 | 6.8432 |
| (0.1, 0.417, −0.375) | −0.0033 | 0.2836 | 1.0187 | 5.9299 | 6.2801 | 6.7480 |
| (0.4, 0, −0.25) | 0.3130 | 0.7150 | 0.9328 | 5.7726 | 6.2955 | 6.3722 |
| (0.05, −0.25, 0.375) | −0.1420 | 0.4178 | 1.0186 | 5.9359 | 6.2832 | 6.9405 |
| (0.1, 0.333, −0.375) | −0.0815 | 0.3550 | 1.0186 | 5.9273 | 6.2925 | 6.8618 |
| (0, 0, 0.125) | −0.0753 | 0.4610 | 1.0184 | 6.0059 | 6.4278 | 6.8880 |
| (0.1, 0.25, −0.25) | −0.0375 | 0.3728 | 1.0181 | 5.9615 | 6.2901 | 6.9159 |
| (0.1, −0.417, 0.5) | −0.0108 | 0.2921 | 1.0180 | 5.9096 | 6.2916 | 6.7064 |
| (0.4, 0, −0.125) | 0.2989 | 0.7351 | 0.9305 | 5.7742 | 6.2812 | 6.4099 |
| (0.1, −0.417, 0.375) | 0.0192 | 0.2849 | 1.0168 | 5.8965 | 6.2911 | 6.7164 |
| (0, 0.5, 0.375) | −0.0727 | 0.3027 | 1.0165 | 5.9007 | 6.2724 | 6.6447 |
| (0.1, −0.167, 0.125) | 0.0395 | 0.4082 | 1.0164 | 5.9384 | 6.3365 | 6.9251 |
| (0.05, 0.25, −0.375) | −0.1780 | 0.4257 | 1.0159 | 5.9373 | 6.3046 | 6.9567 |
| (0.05, 0, −0.125) | −0.0581 | 0.4592 | 1.0154 | 5.9929 | 6.4409 | 6.8930 |
| (0.1, −0.167, 0.25) | −0.0432 | 0.4393 | 1.0150 | 5.9533 | 6.3307 | 6.9068 |
| (0.05, 0.5, −0.375) | −0.0438 | 0.2904 | 1.0147 | 5.9147 | 6.2702 | 6.6587 |
| (0.1, 0.167, −0.125) | 0.0065 | 0.4005 | 1.0147 | 5.9909 | 6.3230 | 6.8982 |
| (0.4, −0.167, 0.125) | 0.2548 | 0.7606 | 0.8889 | 5.7770 | 6.2752 | 6.3742 |
| (0.1, 0.167, −0.25) | −0.0811 | 0.4295 | 1.0140 | 5.9640 | 6.3613 | 6.9316 |
| (0.05, 0, 0.125) | −0.0628 | 0.4682 | 1.0139 | 6.0134 | 6.4146 | 6.8690 |
| (0.35, 0, −0.25) | 0.2752 | 0.6756 | 0.9323 | 5.7774 | 6.3838 | 6.4694 |
| (0.35, −0.167, −0.125) | 0.2662 | 0.7286 | 0.8803 | 5.7785 | 6.3912 | 6.5021 |
| (0.1, −0.083, 0) | 0.0378 | 0.4374 | 1.0127 | 5.9583 | 6.4114 | 6.8909 |
| (0.1, 0.417, 0.5) | −0.0911 | 0.3438 | 1.0125 | 5.9022 | 6.3124 | 6.7258 |
| (0.4, −0.083, −0.25) | 0.3094 | 0.7417 | 0.9094 | 5.7789 | 6.2636 | 6.4631 |
| (0, 0.25, −0.125) | −0.0077 | 0.3833 | 1.0108 | 5.9653 | 6.2349 | 6.9235 |
| (0.35, 0, −0.125) | 0.2773 | 0.6806 | 0.9377 | 5.7806 | 6.3736 | 6.4847 |
| (0.35, −0.167, 0.125) | 0.2409 | 0.7046 | 0.9040 | 5.7809 | 6.3429 | 6.4302 |
| (0.05, 0.5, 0.375) | −0.0793 | 0.3224 | 1.0103 | 5.8956 | 6.2846 | 6.6523 |
| (0.4, −0.25, 0) | 0.2474 | 0.7609 | 0.8572 | 5.7813 | 6.3813 | 6.4872 |
| (0.1, 0.083, 0) | 0.0131 | 0.4415 | 1.0098 | 6.0085 | 6.3753 | 6.8567 |
| (0.1, −0.25, 0.375) | −0.0857 | 0.4233 | 1.0087 | 5.9361 | 6.2844 | 6.9128 |
| (0.1, 0.333, −0.25) | 0.0120 | 0.3275 | 1.0080 | 5.9685 | 6.2428 | 6.8745 |
| (0.05, 0.25, −0.125) | −0.0033 | 0.3830 | 1.0067 | 5.9863 | 6.2329 | 6.9104 |
| (0, 0.333, 0.5) | −0.1943 | 0.4115 | 1.0066 | 5.9113 | 6.2762 | 6.7903 |
| (0.05, −0.25, 0.125) | 0.0140 | 0.3890 | 1.0061 | 5.9463 | 6.2460 | 6.9341 |
| (0.1, 0, −0.125) | −0.0123 | 0.4635 | 1.0059 | 5.9731 | 6.4534 | 6.8839 |
| (0.35, −0.25, 0) | 0.2363 | 0.7193 | 0.8601 | 5.7854 | 6.4204 | 6.5358 |
| (0, 0.083, −0.25) | −0.1534 | 0.4885 | 1.0058 | 6.0046 | 6.3891 | 6.9398 |
| (0.05, −0.333, 0.5) | −0.1597 | 0.4022 | 1.0056 | 5.9182 | 6.2689 | 6.7900 |
| (0.45, −0.083, −0.125) | 0.3068 | 0.7803 | 0.9124 | 5.7858 | 6.2399 | 6.3151 |
| (0.1, −0.333, 0.25) | 0.0419 | 0.3374 | 1.0053 | 5.9070 | 6.2622 | 6.8507 |
| (0.1, 0.5, −0.375) | 0.0034 | 0.2887 | 1.0053 | 5.9368 | 6.2757 | 6.6921 |
| (0.1, 0.25, −0.375) | −0.1523 | 0.4363 | 1.0052 | 5.9373 | 6.3256 | 6.9426 |
| (0.35, −0.083, −0.25) | 0.2722 | 0.7155 | 0.9016 | 5.7864 | 6.3428 | 6.4944 |
| (0.45, −0.167, 0) | 0.2753 | 0.7908 | 0.8858 | 5.7875 | 6.2470 | 6.4019 |
| (0.15, 0, 0) | 0.0823 | 0.4546 | 1.0037 | 5.9606 | 6.4378 | 6.8014 |
| (0.15, 0.5, 0.5) | 0.0407 | 0.2974 | 1.0036 | 5.9177 | 6.3253 | 6.7232 |
| (0.05, 0.083, −0.25) | −0.1442 | 0.4864 | 1.0030 | 5.9941 | 6.4062 | 6.9449 |
| (0.15, −0.333, 0.375) | 0.0563 | 0.3463 | 1.0024 | 5.9058 | 6.2980 | 6.8356 |
| (0.05, −0.083, 0.25) | −0.1334 | 0.4958 | 1.0021 | 6.0100 | 6.3741 | 6.9140 |
| (0.1, 0, 0.125) | −0.0247 | 0.4828 | 1.0021 | 6.0145 | 6.3989 | 6.8320 |
| (0.05, 0.333, 0.5) | −0.1984 | 0.4250 | 1.0011 | 5.9095 | 6.2928 | 6.8048 |
| (0.15, 0.333, −0.375) | −0.0356 | 0.3788 | 1.0009 | 5.9371 | 6.3110 | 6.8605 |
| (0.15, 0.417, −0.375) | 0.0377 | 0.3113 | 1.0008 | 5.9500 | 6.2938 | 6.7877 |
| (0.15, −0.417, 0.5) | 0.0514 | 0.3080 | 1.0007 | 5.9250 | 6.3050 | 6.7444 |
| (0.15, 0.25, −0.25) | 0.0137 | 0.3912 | 1.0002 | 5.9681 | 6.3023 | 6.8768 |
| (0.15, −0.25, 0.25) | 0.0773 | 0.3942 | 0.9998 | 5.9054 | 6.3059 | 6.8869 |
| (0.45, −0.083, 0) | 0.2873 | 0.7968 | 0.9056 | 5.7917 | 6.1779 | 6.4018 |
| (0.15, 0.167, −0.25) | −0.0202 | 0.4430 | 0.9987 | 5.9539 | 6.3748 | 6.8855 |
| (0, 0.167, 0) | −0.0222 | 0.4501 | 0.9979 | 5.9999 | 6.2841 | 6.9262 |
| (0.1, −0.333, 0.5) | −0.1004 | 0.4001 | 0.9976 | 5.9298 | 6.2701 | 6.8033 |
| (0.3, −0.167, 0) | 0.2418 | 0.6455 | 0.9116 | 5.7941 | 6.4114 | 6.6024 |
| (0.1, 0.5, 0.375) | −0.0622 | 0.3486 | 0.9969 | 5.8973 | 6.3065 | 6.6807 |
| (0.15, −0.167, 0.25) | 0.0229 | 0.4630 | 0.9967 | 5.9409 | 6.3333 | 6.8262 |
| (0.15, 0.167, −0.125) | 0.0596 | 0.4189 | 0.9965 | 5.9926 | 6.3241 | 6.8523 |
| (0.15, −0.083, 0) | 0.1010 | 0.4581 | 0.9960 | 5.9310 | 6.4221 | 6.8567 |
| (0, 0.417, −0.25) | −0.0389 | 0.3415 | 0.9955 | 5.9312 | 6.2220 | 6.7249 |
| (0.1, 0.083, −0.25) | −0.1041 | 0.4893 | 0.9948 | 5.9769 | 6.4246 | 6.9298 |
| (0.1, 0.25, −0.125) | 0.0254 | 0.3899 | 0.9947 | 6.0078 | 6.2365 | 6.8899 |
| (0.15, 0.417, 0.5) | −0.0504 | 0.3737 | 0.9944 | 5.9117 | 6.3353 | 6.7666 |
| (0.05, 0.417, −0.25) | −0.0191 | 0.3314 | 0.9940 | 5.9520 | 6.2190 | 6.7474 |
| (0.4, 0.083, −0.25) | 0.3006 | 0.6939 | 0.9359 | 5.7974 | 6.2693 | 6.3691 |
| (0.1, −0.25, 0.125) | 0.0576 | 0.4018 | 0.9931 | 5.9280 | 6.2673 | 6.9405 |
| (0.45, 0, −0.125) | 0.3073 | 0.7748 | 0.9235 | 5.7991 | 6.1731 | 6.3388 |
| (0.15, 0, −0.125) | 0.0546 | 0.4775 | 0.9919 | 5.9448 | 6.4624 | 6.8529 |
| (0.15, −0.25, 0.375) | −0.0137 | 0.4402 | 0.9916 | 5.9347 | 6.2905 | 6.8377 |
| (0.15, 0.083, 0) | 0.0654 | 0.4647 | 0.9915 | 6.0050 | 6.3615 | 6.8082 |
| (0.1, −0.083, 0.25) | −0.0886 | 0.5100 | 0.9912 | 6.0098 | 6.3595 | 6.8600 |
| (0.35, 0.083, −0.25) | 0.2645 | 0.6437 | 0.9417 | 5.8006 | 6.3637 | 6.4618 |
| (0.1, 0.333, 0.5) | −0.1713 | 0.4418 | 0.9902 | 5.9109 | 6.3175 | 6.8274 |
| (0.15, 0.333, −0.25) | 0.0561 | 0.3488 | 0.9901 | 5.9893 | 6.2536 | 6.8499 |
| (0, 0.167, −0.375) | −0.2238 | 0.5077 | 0.9895 | 5.9860 | 6.3249 | 6.9913 |
| (0.45, 0, −0.25) | 0.3284 | 0.7480 | 0.9307 | 5.8018 | 6.2077 | 6.2620 |
| (0.15, 0.5, −0.375) | 0.0593 | 0.3040 | 0.9893 | 5.9633 | 6.2842 | 6.7361 |
| (0.45, −0.167, −0.125) | 0.2900 | 0.7862 | 0.8843 | 5.8020 | 6.2585 | 6.3647 |
| (0.05, −0.417, 0.25) | −0.0367 | 0.3583 | 0.9888 | 5.9187 | 6.2364 | 6.7224 |
| (0.4, 0, −0.375) | 0.3047 | 0.7165 | 0.9241 | 5.8030 | 6.2117 | 6.4357 |
| (0.45, −0.167, 0.125) | 0.2676 | 0.7885 | 0.8836 | 5.8034 | 6.1805 | 6.3720 |
| (0.05, −0.167, 0.375) | −0.1984 | 0.5105 | 0.9868 | 5.9918 | 6.3092 | 6.9647 |
| (0.05, 0.167, −0.375) | −0.2238 | 0.5089 | 0.9864 | 5.9772 | 6.3458 | 6.9947 |
| (0.3, −0.083, 0) | 0.2435 | 0.6366 | 0.9377 | 5.8049 | 6.4028 | 6.5704 |
| (0.1, 0.417, −0.25) | 0.0196 | 0.3308 | 0.9847 | 5.9800 | 6.2243 | 6.7853 |
| (0.15, −0.333, 0.25) | 0.0920 | 0.3660 | 0.9843 | 5.8973 | 6.2923 | 6.8667 |
| (0.15, 0, 0.125) | 0.0305 | 0.5095 | 0.9842 | 6.0073 | 6.3763 | 6.7712 |
| (0.4, 0, 0) | 0.2719 | 0.7658 | 0.9162 | 5.8072 | 6.2289 | 6.3799 |
| (0.05, −0.417, −0.375) | −0.1416 | 0.3949 | 0.9839 | 5.9235 | 6.2596 | 6.6901 |
| (0, 0.417, 0.375) | −0.1726 | 0.4097 | 0.9837 | 5.9084 | 6.2674 | 6.6824 |
| (0, 0.083, 0.125) | −0.0765 | 0.5089 | 0.9836 | 6.0286 | 6.3522 | 6.9163 |
| (0.4, −0.083, 0.125) | 0.2551 | 0.7800 | 0.8982 | 5.8077 | 6.2277 | 6.3009 |
| (0.2, 0, 0) | 0.1432 | 0.4967 | 0.9830 | 5.9319 | 6.4209 | 6.7322 |
| (0.35, 0, −0.375) | 0.2430 | 0.7000 | 0.9129 | 5.8083 | 6.3073 | 6.5011 |
| (0.1, −0.167, 0) | 0.0467 | 0.4620 | 0.9829 | 5.9531 | 6.3187 | 6.9462 |
| (0.15, −0.333, 0.5) | −0.0260 | 0.4098 | 0.9828 | 5.9437 | 6.2762 | 6.8049 |
| (0.45, −0.083, −0.25) | 0.3243 | 0.7618 | 0.9141 | 5.8086 | 6.1819 | 6.3433 |
| (0.3, −0.167, 0.125) | 0.2239 | 0.6296 | 0.9249 | 5.8091 | 6.3696 | 6.5330 |
| (0.1, 0.167, 0) | 0.0110 | 0.4624 | 0.9814 | 6.0397 | 6.2682 | 6.8772 |
| (0.2, 0.167, −0.25) | 0.0561 | 0.4675 | 0.9812 | 5.9338 | 6.3813 | 6.8037 |
| (0.05, −0.083, −0.125) | −0.0556 | 0.5077 | 0.9812 | 6.0058 | 6.3705 | 6.9306 |
| (0.3, 0, −0.25) | 0.2166 | 0.6353 | 0.9326 | 5.8113 | 6.4471 | 6.5418 |
| (0.2, 0.5, 0.5) | 0.0843 | 0.3478 | 0.9794 | 5.9295 | 6.3416 | 6.7551 |
| (0.1, 0.167, −0.375) | −0.1949 | 0.5137 | 0.9790 | 5.9640 | 6.3708 | 6.9720 |
| (0.05, 0.083, 0.125) | −0.0694 | 0.5154 | 0.9789 | 6.0477 | 6.3344 | 6.8922 |
| (0.1, −0.167, 0.375) | −0.1485 | 0.5195 | 0.9779 | 5.9948 | 6.2975 | 6.9036 |
| (0.3, 0, −0.125) | 0.2433 | 0.6164 | 0.9474 | 5.8135 | 6.4256 | 6.5696 |
| (0.1, −0.417, −0.375) | −0.0831 | 0.3872 | 0.9776 | 5.9472 | 6.2595 | 6.7154 |
| (0.05, 0.417, 0.375) | −0.1655 | 0.4287 | 0.9771 | 5.9021 | 6.2851 | 6.6937 |
| (0.15, 0.25, −0.125) | 0.0708 | 0.4090 | 0.9765 | 6.0257 | 6.2406 | 6.8499 |
| (0.2, −0.083, 0) | 0.1634 | 0.4986 | 0.9762 | 5.8947 | 6.4277 | 6.7823 |
| (0.3, −0.167, −0.125) | 0.2322 | 0.6864 | 0.8801 | 5.8153 | 6.4001 | 6.5601 |
| (0.2, 0, −0.125) | 0.1286 | 0.5063 | 0.9759 | 5.9064 | 6.4634 | 6.7814 |
| (0.15, 0.333, 0.5) | −0.1239 | 0.4616 | 0.9751 | 5.9115 | 6.3464 | 6.8380 |

BoltzTraP2 returned 1.0385 eV for the valence band's top and 5.7528 eV for the conduction band's bottom. Their difference is a gap of 4.714 eV, against 4.702 eV in the run that relaxed the cell, which had rVV10 and other settings. A semilocal gap is too narrow, and a hybrid functional widens it by mixing in exact exchange. In separate runs in our DFT code, the dielectric-dependent hybrid of r²SCAN made this state's gap 2.480 eV wider than r²SCAN did, so for transport the two sides were moved that much further apart. That matters only for carriers that heat excites across it, and leaves the masses as they are.

A series can swing between its points, so 40 further k-points beside the edges were calculated and kept out of the fit:

| k | V1 calculated | V1 fitted | C1 calculated | C1 fitted |
| --- | --- | --- | --- | --- |
| (−0.004, 0.005, −0.018) | 1.0363 | 1.0363 | 5.9913 | 5.9914 |
| (0.011, −0.026, −0.013) | 1.0344 | 1.0348 | 5.9910 | 5.9908 |
| (−0.028, −0.016, 0.048) | 1.0343 | 1.0337 | 5.9900 | 5.9901 |
| (0.023, −0.068, 0.088) | 1.0353 | 1.0317 | 5.9845 | 5.9851 |
| (−0.004, 0.171, −0.268) | 1.0270 | 1.0272 | 5.9644 | 5.9644 |
| (0.011, 0.14, −0.263) | 1.0202 | 1.0209 | 5.9781 | 5.9777 |
| (−0.028, 0.15, −0.202) | 1.0326 | 1.0314 | 5.9655 | 5.9657 |
| (0.023, 0.099, −0.162) | 1.0312 | 1.0271 | 5.9834 | 5.9839 |
| (−0.004, 0.338, −0.268) | 1.0269 | 1.0266 | 5.9235 | 5.9236 |
| (0.011, 0.307, −0.263) | 1.0312 | 1.0312 | 5.9310 | 5.9310 |
| (−0.028, 0.317, −0.202) | 1.0122 | 1.0124 | 5.9334 | 5.9327 |
| (0.023, 0.265, −0.162) | 1.0167 | 1.0169 | 5.9634 | 5.9632 |
| (−0.004, −0.495, 0.482) | 1.0382 | 1.0383 | 5.8888 | 5.8888 |
| (0.011, 0.474, 0.487) | 1.0362 | 1.0362 | 5.8888 | 5.8888 |
| (−0.028, 0.484, −0.452) | 1.0352 | 1.0355 | 5.8894 | 5.8895 |
| (0.023, 0.432, −0.412) | 1.0361 | 1.0363 | 5.8979 | 5.8978 |
| (0.096, −0.495, 0.482) | 1.0230 | 1.0230 | 5.9001 | 5.9001 |
| (0.111, 0.474, 0.487) | 1.0156 | 1.0155 | 5.9035 | 5.9034 |
| (0.072, 0.484, −0.452) | 1.0291 | 1.0292 | 5.9034 | 5.9036 |
| (0.123, 0.432, −0.412) | 1.0134 | 1.0132 | 5.9281 | 5.9278 |
| (0.296, 0.005, −0.268) | 0.9307 | 0.9310 | 5.8178 | 5.8177 |
| (0.311, −0.026, −0.263) | 0.9206 | 0.9206 | 5.8048 | 5.8044 |
| (0.272, −0.016, −0.202) | 0.9391 | 0.9402 | 5.8332 | 5.8337 |
| (0.323, −0.068, −0.162) | 0.9226 | 0.9256 | 5.7816 | 5.7842 |
| (0.296, −0.162, −0.018) | 0.9115 | 0.9118 | 5.7981 | 5.7981 |
| (0.311, −0.193, −0.013) | 0.8936 | 0.8932 | 5.7903 | 5.7902 |
| (0.272, −0.183, 0.048) | 0.9236 | 0.9244 | 5.8194 | 5.8194 |
| (0.323, −0.235, 0.088) | 0.8916 | 0.8926 | 5.7872 | 5.7862 |
| (0.396, 0.005, −0.018) | 0.9194 | 0.9194 | 5.8036 | 5.8033 |
| (0.411, −0.026, −0.013) | 0.9168 | 0.9167 | 5.7891 | 5.7888 |
| (0.372, −0.016, 0.048) | 0.9147 | 0.9136 | 5.8191 | 5.8220 |
| (0.423, −0.068, 0.088) | 0.9014 | 0.9014 | 5.8053 | 5.8060 |
| (0.396, 0.005, −0.268) | 0.9330 | 0.9329 | 5.7744 | 5.7745 |
| (0.411, −0.026, −0.263) | 0.9277 | 0.9275 | 5.7771 | 5.7773 |
| (0.372, −0.016, −0.202) | 0.9321 | 0.9320 | 5.7652 | 5.7656 |
| (0.423, −0.068, −0.162) | 0.9192 | 0.9185 | 5.7681 | 5.7681 |
| (0.396, −0.162, −0.018) | 0.8930 | 0.8932 | 5.7558 | 5.7558 |
| (0.411, −0.193, −0.013) | 0.8799 | 0.8800 | 5.7661 | 5.7663 |
| (0.372, −0.183, 0.048) | 0.8925 | 0.8926 | 5.7595 | 5.7599 |
| (0.423, −0.235, 0.088) | 0.8675 | 0.8668 | 5.7821 | 5.7815 |

Over all the bands, weighted by how near each level is to its edge, the root mean square miss is 1.1 meV. The series overshoots the calculated edges by 3 meV at most.

#### Valleys and band edges

A valley is a minimum of a band's distance from the gap. Minima with a barrier of under 15 meV between them count as one valley, which is placed at a point of symmetry if it holds one, and its depth is that of its lowest point. These lie within 0.3 eV of their edge. Copies are those that symmetry makes, less any that are joined in that way, and more copies or bands hold more carriers at the same energy.

| Carriers | k | Depth (eV) | Copies | Bands |
| --- | --- | --- | --- | --- |
| holes | (0, 0.5, 0.5) | 0.000 | 1 | 1 |
| holes | (0.5, 0, 0) | 0.227 | 1 | 1 |
| electrons | (0.381, −0.117, −0.056) | 0.000 | 2 | 1 |
| electrons | (0.5, 0, 0.5) | 0.227 | 1 | 1 |

The highest valence band is 0.31 eV wide among the calculated points, and the lowest conduction band 0.39 eV.

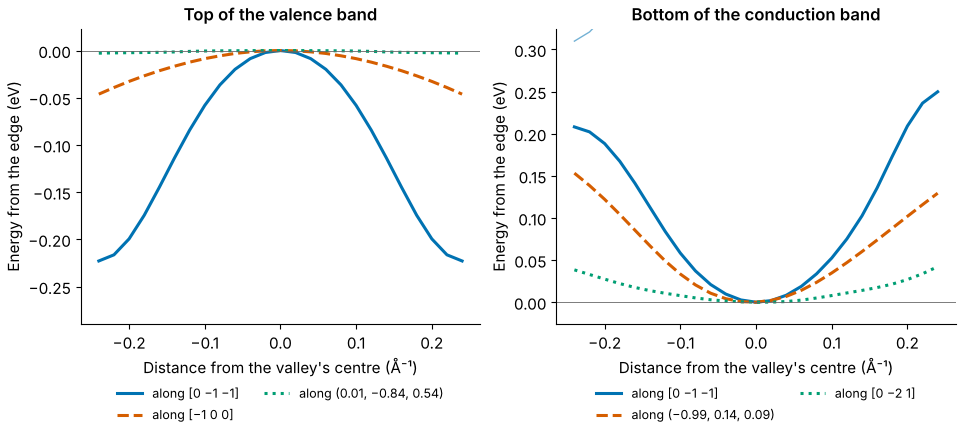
The interpolated bands of state S5 of Sn2B2OF8 near each edge, in r²SCAN, along the three principal axes of that side's conductivity. Thick lines are the band at the edge, and thin ones any of the next three that come into view. The two panels have their own scales.

The band at the holes' edge, in eV from that edge, through k = (0, 0.5, 0.5):

| Distance (Å⁻¹) | Along [0 −1 −1] | Along [−1 0 0] | Along (0.01, −0.84, 0.54) |
| --- | --- | --- | --- |
| −0.24 | −0.2229 | −0.0462 | −0.0028 |
| −0.22 | −0.2164 | −0.0392 | −0.0025 |
| −0.20 | −0.1995 | −0.0327 | −0.0023 |
| −0.18 | −0.1745 | −0.0268 | −0.0021 |
| −0.16 | −0.1448 | −0.0214 | −0.0019 |
| −0.14 | −0.1138 | −0.0166 | −0.0015 |
| −0.12 | −0.0843 | −0.0123 | −0.0009 |
| −0.10 | −0.0581 | −0.0086 | −0.0005 |
| −0.08 | −0.0364 | −0.0056 | −0.0003 |
| −0.06 | −0.0199 | −0.0031 | −0.0002 |
| −0.04 | −0.0086 | −0.0014 | −0.0001 |
| −0.02 | −0.0021 | −0.0003 | 0.0000 |
| 0.00 | 0.0000 | 0.0000 | 0.0000 |
| 0.02 | −0.0021 | −0.0003 | 0.0000 |
| 0.04 | −0.0086 | −0.0014 | −0.0001 |
| 0.06 | −0.0199 | −0.0031 | −0.0002 |
| 0.08 | −0.0364 | −0.0056 | −0.0003 |
| 0.10 | −0.0581 | −0.0086 | −0.0005 |
| 0.12 | −0.0843 | −0.0123 | −0.0009 |
| 0.14 | −0.1138 | −0.0166 | −0.0015 |
| 0.16 | −0.1448 | −0.0214 | −0.0019 |
| 0.18 | −0.1745 | −0.0268 | −0.0021 |
| 0.20 | −0.1995 | −0.0327 | −0.0023 |
| 0.22 | −0.2164 | −0.0392 | −0.0025 |
| 0.24 | −0.2229 | −0.0462 | −0.0028 |

Its rise is its mean move away from the gap at ±0.04 Å⁻¹, and a parabola has m/mₑ = 3.81 eV Å² × k² over that rise. These masses are the fitted series' at this one point, and the next section's average over all the warm carriers.

| Along | Rise (meV) | Mass (mₑ) |
| --- | --- | --- |
| [0 −1 −1] | 8.60 | 0.71 |
| [−1 0 0] | 1.40 | 4.4 |
| (0.01, −0.84, 0.54) | 0.10 | flat |

The band at the electrons' edge, in eV from that edge, through k = (0.381, −0.117, −0.056):

| Distance (Å⁻¹) | Along [0 −1 −1] | Along (−0.99, 0.14, 0.09) | Along [0 −2 1] |
| --- | --- | --- | --- |
| −0.24 | 0.2081 | 0.1532 | 0.0384 |
| −0.22 | 0.2022 | 0.1385 | 0.0329 |
| −0.20 | 0.1883 | 0.1221 | 0.0274 |
| −0.18 | 0.1673 | 0.1042 | 0.0221 |
| −0.16 | 0.1412 | 0.0855 | 0.0175 |
| −0.14 | 0.1125 | 0.0668 | 0.0137 |
| −0.12 | 0.0840 | 0.0490 | 0.0106 |
| −0.10 | 0.0583 | 0.0334 | 0.0078 |
| −0.08 | 0.0371 | 0.0205 | 0.0051 |
| −0.06 | 0.0210 | 0.0107 | 0.0029 |
| −0.04 | 0.0097 | 0.0042 | 0.0014 |
| −0.02 | 0.0027 | 0.0007 | 0.0005 |
| 0.00 | 0.0000 | 0.0000 | 0.0000 |
| 0.02 | 0.0019 | 0.0022 | 0.0001 |
| 0.04 | 0.0083 | 0.0069 | 0.0008 |
| 0.06 | 0.0189 | 0.0142 | 0.0025 |
| 0.08 | 0.0337 | 0.0236 | 0.0050 |
| 0.10 | 0.0524 | 0.0347 | 0.0079 |
| 0.12 | 0.0751 | 0.0470 | 0.0110 |
| 0.14 | 0.1025 | 0.0601 | 0.0140 |
| 0.16 | 0.1357 | 0.0738 | 0.0174 |
| 0.18 | 0.1731 | 0.0878 | 0.0215 |
| 0.20 | 0.2091 | 0.1019 | 0.0269 |
| 0.22 | 0.2363 | 0.1158 | 0.0338 |
| 0.24 | 0.2498 | 0.1294 | 0.0422 |

Its rises and masses are found in the same way. A rise that is smaller than the fit's miss gives only a rough mass.

| Along | Rise (meV) | Mass (mₑ) |
| --- | --- | --- |
| [0 −1 −1] | 9.00 | 0.68 |
| (−0.99, 0.14, 0.09) | 5.55 | 1.1 |
| [0 −2 1] | 1.10 | 5.5 |

#### Effective masses

The mass that counts for conduction averages over every valley and band that the carriers occupy. With one time τ between collisions, σ = ne²τ/m, so the calculated σ/τ and n give the tensor 1/m without any knowledge of τ.

For holes at 300 K, BoltzTraP2 returned these densities and conductivities, with σ/τ in 10¹⁶ S/(m s):

| Fermi level into the band (eV) | Holes per cm³ | xx | xy | xz | yy | yz | zz |
| --- | --- | --- | --- | --- | --- | --- | --- |
| −0.270 | 1.02×10¹⁶ | 0.0052 | 0.0022 | 0.0033 | 0.0113 | 0.0171 | 0.0272 |
| −0.250 | 2.22×10¹⁶ | 0.0114 | 0.0047 | 0.0071 | 0.0244 | 0.0371 | 0.0590 |
| −0.230 | 4.82×10¹⁶ | 0.0246 | 0.0101 | 0.0155 | 0.0529 | 0.0805 | 0.1280 |
| −0.210 | 1.04×10¹⁷ | 0.0534 | 0.0219 | 0.0335 | 0.1147 | 0.1745 | 0.2774 |
| −0.190 | 2.26×10¹⁷ | 0.1158 | 0.0475 | 0.0726 | 0.2486 | 0.3782 | 0.6013 |
| −0.170 | 4.90×10¹⁷ | 0.2509 | 0.1030 | 0.1574 | 0.5387 | 0.8196 | 1.3031 |
| −0.150 | 1.06×10¹⁸ | 0.5435 | 0.2231 | 0.3410 | 1.1668 | 1.7754 | 2.8225 |
| −0.130 | 2.30×10¹⁸ | 1.1761 | 0.4829 | 0.7380 | 2.5254 | 3.8425 | 6.1087 |
| −0.110 | 4.97×10¹⁸ | 2.5397 | 1.0437 | 1.5950 | 5.4559 | 8.3011 | 13.1969 |
| −0.090 | 1.07×10¹⁹ | 5.4608 | 2.2483 | 3.4352 | 11.7425 | 17.8644 | 28.3999 |
| −0.070 | 2.28×10¹⁹ | 11.6350 | 4.8092 | 7.3447 | 25.0708 | 38.1336 | 60.6211 |
| −0.050 | 4.80×10¹⁹ | 24.3327 | 10.1409 | 15.4717 | 52.6577 | 80.0600 | 127.2650 |
| −0.030 | 9.79×10¹⁹ | 49.0984 | 20.8014 | 31.6724 | 107.1750 | 162.8020 | 258.7770 |

Between those rows, the 1.0×10¹⁷ holes per cm³ of a net doping of 10¹⁷ have this σ/τ, in the same unit:

```
    0.0512     0.0210     0.0321
    0.0210     0.1099     0.1672
    0.0321     0.1672     0.2658
```

Dividing by ne²/mₑ = 0.2818, also in that unit, gives 1/m in 1/mₑ:

```
    0.182     0.075     0.114
    0.075     0.390     0.593
    0.114     0.593     0.943
```

Its principal masses are 0.75 along [0 1 1], 6.0 along [1 0 0] and over 30 along (−0.01, 0.84, −0.54). The conductivity mass of grains side by side is their harmonic mean, 1.98 mₑ. The Fermi level lies 0.211 eV from the edge, inside the gap, where one parabolic band of free electrons would hold 7.13×10¹⁵ per cm³. The density-of-states mass is therefore (1.00×10¹⁷/7.13×10¹⁵)^(2/3) = 5.82 mₑ.

With four different tenths of the k-points left out of the fit, though never the two at the edges, the conductivity mass is 1.973, 1.981, 1.981 and 1.972. Its largest change, 0.0089 mₑ, is taken as the error from the sampling.

For electrons at 300 K, BoltzTraP2 returned these densities and conductivities, with σ/τ in 10¹⁶ S/(m s):

| Fermi level into the band (eV) | Electrons per cm³ | xx | xy | xz | yy | yz | zz |
| --- | --- | --- | --- | --- | --- | --- | --- |
| −0.240 | 1.05×10¹⁶ | 0.0218 | 0.0012 | 0.0027 | 0.0189 | 0.0167 | 0.0254 |
| −0.220 | 2.29×10¹⁶ | 0.0473 | 0.0026 | 0.0058 | 0.0409 | 0.0363 | 0.0552 |
| −0.200 | 4.96×10¹⁶ | 0.1026 | 0.0055 | 0.0126 | 0.0887 | 0.0786 | 0.1197 |
| −0.180 | 1.07×10¹⁷ | 0.2225 | 0.0120 | 0.0273 | 0.1923 | 0.1705 | 0.2594 |
| −0.160 | 2.33×10¹⁷ | 0.4820 | 0.0261 | 0.0593 | 0.4166 | 0.3694 | 0.5620 |
| −0.140 | 5.04×10¹⁷ | 1.0438 | 0.0564 | 0.1283 | 0.9024 | 0.8001 | 1.2174 |
| −0.120 | 1.09×10¹⁸ | 2.2580 | 0.1220 | 0.2775 | 1.9524 | 1.7313 | 2.6344 |
| −0.100 | 2.36×10¹⁸ | 4.8730 | 0.2629 | 0.5987 | 4.2152 | 3.7387 | 5.6898 |
| −0.080 | 5.07×10¹⁸ | 10.4638 | 0.5624 | 1.2847 | 9.0593 | 8.0388 | 12.2383 |
| −0.060 | 1.08×10¹⁹ | 22.2348 | 1.1860 | 2.7257 | 19.2864 | 17.1300 | 26.0982 |
| −0.040 | 2.27×10¹⁹ | 46.2671 | 2.4282 | 5.6542 | 40.2880 | 35.8536 | 54.7079 |
| −0.020 | 4.60×10¹⁹ | 92.6032 | 4.7015 | 11.2476 | 81.2591 | 72.5978 | 111.1100 |
| 0.000 | 8.88×10¹⁹ | 173.9320 | 8.2757 | 20.8881 | 154.8090 | 139.3180 | 214.4020 |

Between those rows, the 1.0×10¹⁷ electrons per cm³ of a net doping of 10¹⁷ have this σ/τ, in the same unit:

```
    0.2070     0.0112     0.0254
    0.0112     0.1789     0.1586
    0.0254     0.1586     0.2414
```

Dividing by ne²/mₑ = 0.2818, also in that unit, gives 1/m in 1/mₑ:

```
    0.735     0.040     0.090
    0.040     0.635     0.563
    0.090     0.563     0.856
```

Its principal masses are 0.75 along [0 1 1], 1.4 along (0.99, −0.14, −0.09) and 5.9 along [0 2 −1]. The conductivity mass of grains side by side is their harmonic mean, 1.35 mₑ. The Fermi level lies 0.182 eV from the edge, inside the gap, where one parabolic band of free electrons would hold 2.21×10¹⁶ per cm³. The density-of-states mass is therefore (1.00×10¹⁷/2.21×10¹⁶)^(2/3) = 2.74 mₑ.

With four different tenths of the k-points left out of the fit, though never the two at the edges, the conductivity mass is 1.325, 1.347, 1.338 and 1.350. Its largest change, 0.023 mₑ, is taken as the error from the sampling. BoltzTraP2's four fits and sums, for both carriers, took 12 s on 4 CPUs (AMD EPYC).

Hotter carriers reach further from the edge, where a band is no longer a parabola and other valleys begin:

| Carriers | T (K) | Lightest | Middle | Heaviest | Conductivity mass | Density-of-states mass |
| --- | --- | --- | --- | --- | --- | --- |
| holes | 300 | 0.748 | 6.04 | over 30 | 1.98 | 5.82 |
| holes | 600 | 0.934 | 8.82 | over 30 | 2.49 | 5.31 |
| holes | 900 | 1.21 | 11.5 | over 30 | 3.19 | 5.02 |
| electrons | 300 | 0.749 | 1.39 | 5.86 | 1.35 | 2.74 |
| electrons | 600 | 0.924 | 2.26 | 8.33 | 1.82 | 3.13 |
| electrons | 900 | 1.17 | 3.34 | 11.5 | 2.42 | 3.35 |

#### The undoped crystal

A band holds carriers as N = 2(m kT/2πħ²)^(3/2) levels at its edge would, with m the density-of-states mass above. Heat then excites nᵢ = √(N_c N_v) exp(−E_g/2kT) of each kind. The gap is 4.714 + 2.480 = 7.194 eV, with the correction from the dielectric-dependent hybrid of r²SCAN, and is kept at its value for atoms at rest. Hybrids differ in how much exact exchange they mix in, and so in the gap. In the calculation of this polymorph's optics, HSE06 widens it by 5.428 − 4.697 = 0.731 eV. That would multiply nᵢ at 300 K by exp((2.480 − 0.731) eV/2kT), which is about 4.9×10¹⁴, and shows how uncertain nᵢ is.

| T (K) | N_c (per cm³) | N_v (per cm³) | E_g/2kT | nᵢ (per cm³) | Fermi level above the valence top (eV) |
| --- | --- | --- | --- | --- | --- |
| 300 | 1.14×10²⁰ | 3.52×10²⁰ | 139.14 | 7.43×10⁻⁴¹ | 3.612 |
| 600 | 3.93×10²⁰ | 8.68×10²⁰ | 69.57 | 3.56×10⁻¹⁰ | 3.618 |
| 900 | 7.99×10²⁰ | 1.47×10²¹ | 46.38 | 7.79 | 3.621 |

#### The Hall effect

With one kind of carrier alone, a Hall measurement gives n/r in place of the carriers' density n. With one time between collisions, the factor r is 1 for a single parabolic band, and departs from it where bands are warped or where light and heavy carriers conduct together. The sums were taken on a mesh of 125×75×45. For each carrier, S is the sum of v²(−∂f/∂E) along an axis, in 1/mₑ, and A is that of the slopes times the band's curvature in the plane of two axes, in 1/mₑ². For a field along axis 3, r₃ = A₁₂/(S₁S₂), and likewise for the others. None is given where the carriers would have to move along an axis with a mass over 3, since they would hop. A time that changes with energy would raise r. The fit and these sums took 13 s on 16 CPUs (AMD EPYC).

For electrons, axes 1, 2 and 3 lie along [0 −1 −1], (−0.99, 0.14, 0.09) and [0 −2 1].

| T (K) | Per cm³ | S₁ | S₂ | S₃ | A₂₃ | A₁₃ | A₁₂ | r₃ |
| --- | --- | --- | --- | --- | --- | --- | --- | --- |
| 300 | 10¹⁷ | 1.335 | 0.7210 | 0.1707 | 0.1250 | 0.2128 | 0.9397 | 0.98 |
| 300 | 10¹⁹ | 1.333 | 0.7169 | 0.1703 | 0.1241 | 0.2117 | 0.9326 | 0.98 |
| 300 | 10²⁰ | 1.316 | 0.6805 | 0.1666 | 0.1155 | 0.2018 | 0.8688 | 0.97 |
| 600 | 10¹⁷ | 1.080 | 0.4432 | 0.1224 | 0.06273 | 0.1119 | 0.4889 | 1.02 |
| 600 | 10¹⁹ | 1.078 | 0.4412 | 0.1221 | 0.06228 | 0.1111 | 0.4856 | 1.02 |
| 600 | 10²⁰ | 1.061 | 0.4234 | 0.1189 | 0.05831 | 0.1046 | 0.4569 | 1.02 |
| 900 | 10¹⁷ | 0.8505 | 0.2997 | 0.09034 | 0.03633 | 0.06189 | 0.2747 | 1.08 |
| 900 | 10¹⁹ | 0.8492 | 0.2988 | 0.09014 | 0.03614 | 0.06155 | 0.2732 | 1.08 |
| 900 | 10²⁰ | 0.8373 | 0.2903 | 0.08835 | 0.03448 | 0.05851 | 0.2603 | 1.07 |

#### Limits

A mass's error bar is its largest change when a tenth of the k-points is left out of the fit. That covers the sampling alone, and not the functional or the model. Along [1 0 0] and (−0.01, 0.84, −0.54) the holes' mass is over 3, so their motion that way would be by hopping, and band transport's values along it aren't to be believed. Along [0 2 −1] the electrons' mass is over 3, so their motion that way would be by hopping, and band transport's values along it aren't to be believed. Spin–orbit coupling is left out of S7 and S5, though heavy elements make up much of a band edge in the run that relaxed the cell, so that side's mass is uncertain. No Boltzmann mobility of S7 is given. It would need the static permittivity and the elastic constants of this cell from DFT. Whether the crystal can be doped is a question for its defects.

## Thermoelectric transport

The bands are VASP's, in r²SCAN, with a Hubbard U where the polymorph has one.

### Thermoelectric transport in Sn2B2OF8 (S5)

State S7 stands for the polymorph. Values are also given for S5, which has no share of its own. The bands, and any rates of scattering, are those of the calculation of the carriers.

### Ordering S7

#### From the bands alone

The Seebeck coefficient S is the mean entropy that a carrier takes with it, over its charge. It depends on how the time between collisions changes with energy, and not on its size, so with few carriers, all of one kind, the bands nearly settle it. Rigid bands are filled to each doping. Two simple models show how much it hangs on the scattering: one time for all carriers, and a rate in proportion to the density of states, as sound waves give. σ/τ is the conductivity for each second of that one time. A mean S is tr(σS)/tr σ, in which each direction counts by its conductivity, so off-diagonal terms can put it outside the three entries shown. The second model's rate can turn the sign of S, which is that model's doing and no prediction. Where heat excites about as many carriers as the doping gives, electrons and holes cancel in S, which then hangs on the gap and on the ratio of their times.

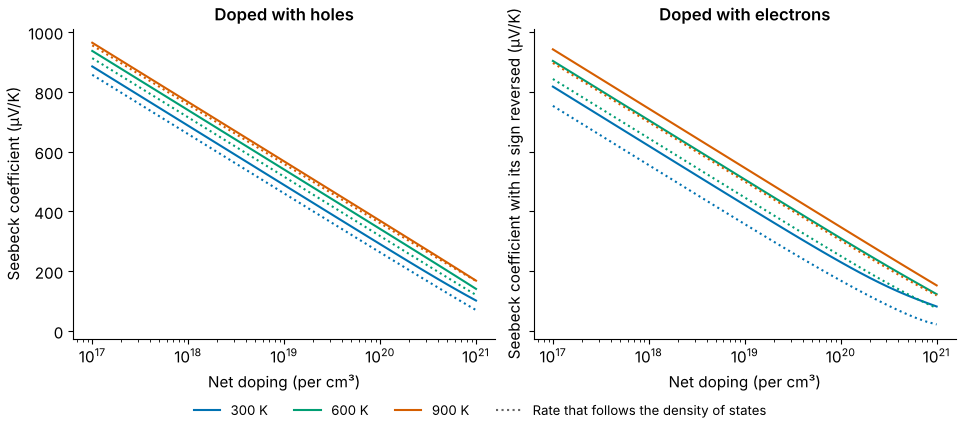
The Seebeck coefficient of state S7 of Sn2B2OF8 (S5) from its bands alone, for grains side by side. Solid lines give every carrier the same time between collisions, and dotted ones a rate of scattering in proportion to the density of states.

With holes, BoltzTraP2's sums give the following, with S in μV/K:

| T (K) | Net doping per cm³ | Fermi level into the band (eV) | S xx | S yy | S zz | Mean S | Mean S in the second model | σ/τ (S/(m s)) |
| --- | --- | --- | --- | --- | --- | --- | --- | --- |
| 300 | 10¹⁷ | −0.210 | +867 | +972 | +899 | +885 | +857 | 1.42×10¹⁵ |
| 300 | 3×10¹⁷ | −0.182 | +772 | +878 | +804 | +790 | +762 | 4.25×10¹⁵ |
| 300 | 10¹⁸ | −0.151 | +668 | +774 | +701 | +687 | +659 | 1.42×10¹⁶ |
| 300 | 3×10¹⁸ | −0.122 | +574 | +680 | +606 | +592 | +564 | 4.25×10¹⁶ |
| 300 | 10¹⁹ | −0.091 | +470 | +576 | +503 | +488 | +460 | 1.42×10¹⁷ |
| 300 | 3×10¹⁹ | −0.062 | +376 | +482 | +409 | +394 | +366 | 4.24×10¹⁷ |
| 300 | 10²⁰ | −0.029 | +272 | +381 | +309 | +291 | +263 | 1.41×10¹⁸ |
| 300 | 3×10²⁰ | +0.006 | +178 | +291 | +222 | +198 | +170 | 4.15×10¹⁸ |
| 300 | 10²¹ | +0.060 | +82 | +188 | +130 | +102 | +70 | 1.29×10¹⁹ |
| 600 | 10¹⁷ | −0.469 | +930 | +1004 | +961 | +937 | +913 | 1.12×10¹⁵ |
| 600 | 3×10¹⁷ | −0.412 | +836 | +909 | +867 | +842 | +818 | 3.36×10¹⁵ |
| 600 | 10¹⁸ | −0.349 | +732 | +806 | +763 | +739 | +715 | 1.12×10¹⁶ |
| 600 | 3×10¹⁸ | −0.293 | +637 | +711 | +668 | +644 | +620 | 3.36×10¹⁶ |
| 600 | 10¹⁹ | −0.230 | +534 | +607 | +565 | +540 | +516 | 1.12×10¹⁷ |
| 600 | 3×10¹⁹ | −0.173 | +439 | +512 | +470 | +446 | +422 | 3.34×10¹⁷ |
| 600 | 10²⁰ | −0.109 | +336 | +407 | +366 | +342 | +318 | 1.11×10¹⁸ |
| 600 | 3×10²⁰ | −0.047 | +242 | +310 | +270 | +246 | +223 | 3.23×10¹⁸ |
| 600 | 10²¹ | +0.031 | +144 | +196 | +163 | +141 | +121 | 9.73×10¹⁸ |
| 900 | 10¹⁷ | −0.744 | +979 | +1008 | +981 | +964 | +956 | 8.68×10¹⁴ |
| 900 | 3×10¹⁷ | −0.659 | +884 | +913 | +886 | +870 | +861 | 2.61×10¹⁵ |
| 900 | 10¹⁸ | −0.566 | +781 | +809 | +782 | +766 | +757 | 8.68×10¹⁵ |
| 900 | 3×10¹⁸ | −0.481 | +686 | +715 | +688 | +671 | +663 | 2.60×10¹⁶ |
| 900 | 10¹⁹ | −0.387 | +582 | +611 | +584 | +568 | +559 | 8.67×10¹⁶ |
| 900 | 3×10¹⁹ | −0.301 | +488 | +516 | +489 | +473 | +464 | 2.60×10¹⁷ |
| 900 | 10²⁰ | −0.207 | +385 | +412 | +385 | +369 | +361 | 8.57×10¹⁷ |
| 900 | 3×10²⁰ | −0.117 | +292 | +315 | +289 | +274 | +267 | 2.51×10¹⁸ |
| 900 | 10²¹ | −0.009 | +194 | +205 | +182 | +169 | +168 | 7.59×10¹⁸ |

With four different tenths of the k-points left out of the fit, the mean S at 300 K and 10¹⁹ holes per cm³ is +488.6, +488.5, +488.2 and +487.3.

With electrons, BoltzTraP2's sums give the following, with S in μV/K:

| T (K) | Net doping per cm³ | Fermi level into the band (eV) | S xx | S yy | S zz | Mean S | Mean S in the second model | σ/τ (S/(m s)) |
| --- | --- | --- | --- | --- | --- | --- | --- | --- |
| 300 | 10¹⁷ | −0.181 | −798 | −800 | −846 | −818 | −753 | 2.21×10¹⁵ |
| 300 | 3×10¹⁷ | −0.152 | −704 | −705 | −752 | −723 | −659 | 6.63×10¹⁵ |
| 300 | 10¹⁸ | −0.121 | −600 | −602 | −648 | −619 | −555 | 2.21×10¹⁶ |
| 300 | 3×10¹⁸ | −0.093 | −506 | −507 | −553 | −525 | −461 | 6.62×10¹⁶ |
| 300 | 10¹⁹ | −0.061 | −402 | −404 | −450 | −422 | −358 | 2.20×10¹⁷ |
| 300 | 3×10¹⁹ | −0.031 | −309 | −310 | −358 | −329 | −265 | 6.58×10¹⁷ |
| 300 | 10²⁰ | +0.005 | −209 | −211 | −261 | −231 | −169 | 2.16×10¹⁸ |
| 300 | 3×10²⁰ | +0.047 | −126 | −127 | −181 | −150 | −88 | 6.13×10¹⁸ |
| 300 | 10²¹ | +0.110 | −52 | −57 | −106 | −82 | −22 | 1.69×10¹⁹ |
| 600 | 10¹⁷ | −0.427 | −876 | −882 | −929 | −903 | −843 | 1.66×10¹⁵ |
| 600 | 3×10¹⁷ | −0.370 | −782 | −787 | −835 | −809 | −748 | 4.98×10¹⁵ |
| 600 | 10¹⁸ | −0.308 | −678 | −684 | −731 | −705 | −645 | 1.66×10¹⁶ |
| 600 | 3×10¹⁸ | −0.251 | −583 | −589 | −637 | −611 | −550 | 4.98×10¹⁶ |
| 600 | 10¹⁹ | −0.188 | −480 | −486 | −533 | −507 | −447 | 1.66×10¹⁷ |
| 600 | 3×10¹⁹ | −0.131 | −385 | −391 | −439 | −413 | −353 | 4.95×10¹⁷ |
| 600 | 10²⁰ | −0.066 | −283 | −289 | −335 | −310 | −251 | 1.62×10¹⁸ |
| 600 | 3×10²⁰ | −0.002 | −191 | −199 | −242 | −219 | −162 | 4.64×10¹⁸ |
| 600 | 10²¹ | +0.082 | −97 | −108 | −139 | −123 | −77 | 1.32×10¹⁹ |
| 900 | 10¹⁷ | −0.696 | −923 | −928 | −958 | −942 | −897 | 1.27×10¹⁵ |
| 900 | 3×10¹⁷ | −0.610 | −828 | −834 | −863 | −848 | −802 | 3.80×10¹⁵ |
| 900 | 10¹⁸ | −0.517 | −725 | −730 | −760 | −744 | −698 | 1.27×10¹⁶ |
| 900 | 3×10¹⁸ | −0.432 | −630 | −635 | −665 | −649 | −604 | 3.80×10¹⁶ |
| 900 | 10¹⁹ | −0.338 | −527 | −532 | −561 | −546 | −500 | 1.26×10¹⁷ |
| 900 | 3×10¹⁹ | −0.252 | −432 | −437 | −467 | −451 | −406 | 3.78×10¹⁷ |
| 900 | 10²⁰ | −0.157 | −329 | −334 | −363 | −348 | −303 | 1.24×10¹⁸ |
| 900 | 3×10²⁰ | −0.066 | −236 | −242 | −268 | −254 | −212 | 3.59×10¹⁸ |
| 900 | 10²¹ | +0.046 | −140 | −144 | −162 | −153 | −119 | 1.05×10¹⁹ |

With four different tenths of the k-points left out of the fit, the mean S at 300 K and 10¹⁹ electrons per cm³ is −421.5, −421.1, −421.8 and −421.2.

### Ordering S5

#### From the bands alone

The Seebeck coefficient S is the mean entropy that a carrier takes with it, over its charge. It depends on how the time between collisions changes with energy, and not on its size, so with few carriers, all of one kind, the bands nearly settle it. Rigid bands are filled to each doping. Two simple models show how much it hangs on the scattering: one time for all carriers, and a rate in proportion to the density of states, as sound waves give. σ/τ is the conductivity for each second of that one time. A mean S is tr(σS)/tr σ, in which each direction counts by its conductivity, so off-diagonal terms can put it outside the three entries shown. The second model's rate can turn the sign of S, which is that model's doing and no prediction. Where heat excites about as many carriers as the doping gives, electrons and holes cancel in S, which then hangs on the gap and on the ratio of their times.

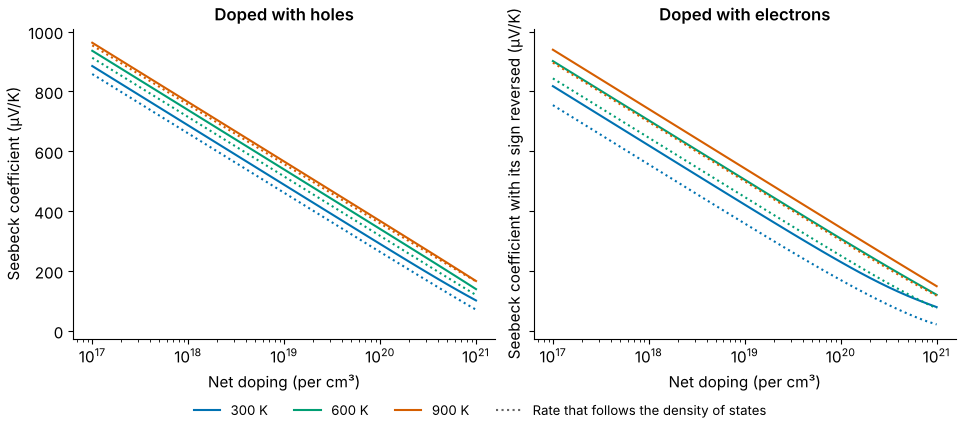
The Seebeck coefficient of state S5 of Sn2B2OF8 from its bands alone, for grains side by side. Solid lines give every carrier the same time between collisions, and dotted ones a rate of scattering in proportion to the density of states.

With holes, BoltzTraP2's sums give the following, with S in μV/K:

| T (K) | Net doping per cm³ | Fermi level into the band (eV) | S xx | S yy | S zz | Mean S | Mean S in the second model | σ/τ (S/(m s)) |
| --- | --- | --- | --- | --- | --- | --- | --- | --- |
| 300 | 10¹⁷ | −0.211 | +866 | +967 | +901 | +885 | +858 | 1.42×10¹⁵ |
| 300 | 3×10¹⁷ | −0.183 | +772 | +873 | +807 | +790 | +764 | 4.27×10¹⁵ |
| 300 | 10¹⁸ | −0.152 | +668 | +769 | +703 | +687 | +660 | 1.42×10¹⁶ |
| 300 | 3×10¹⁸ | −0.123 | +573 | +675 | +608 | +592 | +565 | 4.27×10¹⁶ |
| 300 | 10¹⁹ | −0.092 | +469 | +571 | +505 | +488 | +462 | 1.42×10¹⁷ |
| 300 | 3×10¹⁹ | −0.063 | +375 | +478 | +411 | +394 | +367 | 4.26×10¹⁷ |
| 300 | 10²⁰ | −0.029 | +271 | +377 | +310 | +291 | +264 | 1.41×10¹⁸ |
| 300 | 3×10²⁰ | +0.006 | +177 | +288 | +222 | +198 | +171 | 4.17×10¹⁸ |
| 300 | 10²¹ | +0.059 | +80 | +188 | +129 | +102 | +71 | 1.30×10¹⁹ |
| 600 | 10¹⁷ | −0.469 | +925 | +1003 | +962 | +936 | +913 | 1.13×10¹⁵ |
| 600 | 3×10¹⁷ | −0.412 | +831 | +908 | +868 | +842 | +818 | 3.40×10¹⁵ |
| 600 | 10¹⁸ | −0.350 | +727 | +804 | +764 | +738 | +715 | 1.13×10¹⁶ |
| 600 | 3×10¹⁸ | −0.293 | +632 | +710 | +669 | +643 | +620 | 3.40×10¹⁶ |
| 600 | 10¹⁹ | −0.231 | +529 | +606 | +566 | +539 | +516 | 1.13×10¹⁷ |
| 600 | 3×10¹⁹ | −0.173 | +434 | +511 | +471 | +445 | +422 | 3.39×10¹⁷ |
| 600 | 10²⁰ | −0.109 | +330 | +406 | +367 | +341 | +318 | 1.12×10¹⁸ |
| 600 | 3×10²⁰ | −0.048 | +236 | +309 | +271 | +246 | +223 | 3.27×10¹⁸ |
| 600 | 10²¹ | +0.031 | +136 | +194 | +163 | +140 | +120 | 9.87×10¹⁸ |
| 900 | 10¹⁷ | −0.744 | +971 | +1006 | +982 | +963 | +954 | 8.84×10¹⁴ |
| 900 | 3×10¹⁷ | −0.659 | +877 | +911 | +887 | +868 | +860 | 2.65×10¹⁵ |
| 900 | 10¹⁸ | −0.566 | +773 | +808 | +783 | +765 | +756 | 8.83×10¹⁵ |
| 900 | 3×10¹⁸ | −0.480 | +679 | +713 | +689 | +670 | +661 | 2.65×10¹⁶ |
| 900 | 10¹⁹ | −0.387 | +575 | +609 | +585 | +566 | +558 | 8.82×10¹⁶ |
| 900 | 3×10¹⁹ | −0.301 | +481 | +514 | +490 | +471 | +463 | 2.64×10¹⁷ |
| 900 | 10²⁰ | −0.206 | +377 | +410 | +386 | +367 | +359 | 8.72×10¹⁷ |
| 900 | 3×10²⁰ | −0.117 | +284 | +313 | +290 | +272 | +266 | 2.55×10¹⁸ |
| 900 | 10²¹ | −0.008 | +186 | +202 | +183 | +167 | +166 | 7.72×10¹⁸ |

With four different tenths of the k-points left out of the fit, the mean S at 300 K and 10¹⁹ holes per cm³ is +487.4, +488.5, +489.0 and +488.9.

With electrons, BoltzTraP2's sums give the following, with S in μV/K:

| T (K) | Net doping per cm³ | Fermi level into the band (eV) | S xx | S yy | S zz | Mean S | Mean S in the second model | σ/τ (S/(m s)) |
| --- | --- | --- | --- | --- | --- | --- | --- | --- |
| 300 | 10¹⁷ | −0.182 | −799 | −801 | −846 | −818 | −754 | 2.09×10¹⁵ |
| 300 | 3×10¹⁷ | −0.153 | −704 | −706 | −751 | −723 | −660 | 6.27×10¹⁵ |
| 300 | 10¹⁸ | −0.122 | −600 | −603 | −648 | −620 | −556 | 2.09×10¹⁶ |
| 300 | 3×10¹⁸ | −0.094 | −506 | −508 | −553 | −525 | −462 | 6.27×10¹⁶ |
| 300 | 10¹⁹ | −0.062 | −402 | −405 | −450 | −422 | −359 | 2.09×10¹⁷ |
| 300 | 3×10¹⁹ | −0.032 | −309 | −311 | −357 | −329 | −267 | 6.22×10¹⁷ |
| 300 | 10²⁰ | +0.004 | −209 | −211 | −259 | −230 | −170 | 2.03×10¹⁸ |
| 300 | 3×10²⁰ | +0.045 | −125 | −127 | −178 | −150 | −90 | 5.74×10¹⁸ |
| 300 | 10²¹ | +0.109 | −52 | −55 | −99 | −80 | −22 | 1.57×10¹⁹ |
| 600 | 10¹⁷ | −0.428 | −876 | −880 | −925 | −902 | −844 | 1.55×10¹⁵ |
| 600 | 3×10¹⁷ | −0.371 | −781 | −786 | −830 | −807 | −749 | 4.64×10¹⁵ |
| 600 | 10¹⁸ | −0.309 | −678 | −682 | −727 | −703 | −645 | 1.55×10¹⁶ |
| 600 | 3×10¹⁸ | −0.252 | −583 | −587 | −632 | −609 | −551 | 4.63×10¹⁶ |
| 600 | 10¹⁹ | −0.189 | −480 | −484 | −528 | −505 | −447 | 1.54×10¹⁷ |
| 600 | 3×10¹⁹ | −0.132 | −385 | −390 | −434 | −411 | −353 | 4.60×10¹⁷ |
| 600 | 10²⁰ | −0.067 | −283 | −287 | −331 | −308 | −251 | 1.51×10¹⁸ |
| 600 | 3×10²⁰ | −0.003 | −191 | −196 | −237 | −217 | −162 | 4.30×10¹⁸ |
| 600 | 10²¹ | +0.081 | −97 | −104 | −133 | −121 | −76 | 1.21×10¹⁹ |
| 900 | 10¹⁷ | −0.697 | −922 | −925 | −953 | −940 | −896 | 1.17×10¹⁵ |
| 900 | 3×10¹⁷ | −0.612 | −828 | −830 | −859 | −845 | −802 | 3.50×10¹⁵ |
| 900 | 10¹⁸ | −0.518 | −724 | −727 | −755 | −741 | −698 | 1.17×10¹⁶ |
| 900 | 3×10¹⁸ | −0.433 | −629 | −632 | −660 | −647 | −603 | 3.49×10¹⁶ |
| 900 | 10¹⁹ | −0.339 | −526 | −528 | −557 | −543 | −500 | 1.16×10¹⁷ |
| 900 | 3×10¹⁹ | −0.254 | −431 | −434 | −462 | −448 | −405 | 3.47×10¹⁷ |
| 900 | 10²⁰ | −0.158 | −328 | −331 | −358 | −345 | −303 | 1.14×10¹⁸ |
| 900 | 3×10²⁰ | −0.068 | −235 | −238 | −263 | −251 | −211 | 3.29×10¹⁸ |
| 900 | 10²¹ | +0.044 | −139 | −140 | −157 | −150 | −118 | 9.60×10¹⁸ |

With four different tenths of the k-points left out of the fit, the mean S at 300 K and 10¹⁹ electrons per cm³ is −423.3, −421.9, −421.5 and −422.0.

#### Limits

The error bar on a Seebeck coefficient from the bands alone is its largest change when a tenth of the k-points is left out of the fit. That covers the sampling alone, and not the functional or the model. Along [1 0 0] and (−0.01, 0.84, −0.54) the holes' mass is over 3, so their motion that way would be by hopping, and band transport's values along it aren't to be believed. Along [0 2 −1] the electrons' mass is over 3, so their motion that way would be by hopping, and band transport's values along it aren't to be believed. Spin–orbit coupling is left out of S7 and S5, though heavy elements make up much of a band edge in the run that relaxed the cell, so that side's mass is uncertain. No power factor of S7 is given. It would need the static permittivity and the elastic constants of this cell from DFT. The bands are taken as rigid, and as they are at 0 K. Whether the crystal can be doped so far, or survives these temperatures, isn't decided here.
